# Simulated properties of Ba2AuF7, polymorph S5

The nominal charges in Ba2AuF7 are Ba +2, Au +3 and F -1. A structure search gave the polymorphs and their orderings their names. “The learned potential” is the interatomic potential of that search. Our DFT code, like VASP, is a plane-wave DFT code. These logs supplement a report on the compound, whose other calculations supply the inputs that aren't derived here.

S5, an ordered state, as relaxed in r²SCAN+rVV10 with no U, in fractional coordinates:
C2/c; a 20.204, b 4.414, c 7.695, α 90.0, β 108.0, γ 90.0
Ba 8f 0.077 0.258 0.478
Au 4c 0.250 0.750 0.500
F 8f 0.065 0.244 0.135
F 8f 0.152 0.803 0.366
F 8f 0.221 0.591 0.118
F 4e 0.000 0.261 0.750
Ba has 10 F at 2.55–3.01 Å; Au has 4 F at 1.94 Å.
By those neighbours, the Ba polyhedra share corners, edges and faces with one another and form sheets; no two Au share an anion. All the bonds between cations and anions together form a three-dimensional network.

A calculation below may use another cell or other axes, or relax the structure again.

## Magnetism of Ba2AuF7, polymorph S5

These runs look for the magnetic ground state. They fix a Hubbard U, try several fillings of the open shells, and go on to compare spin orders where there are any to compare.

Starting structure, polymorph S5, as r²SCAN+rVV10 relaxed it
atoms  volume (Å³ an atom)
20     16.313

Our DFT code, linear response in r²SCAN+U, polymorph S5, in a first state, with U in = Au 4.0 eV, cell repeated 2×1×1
Crystal: 40 atoms, lattice volume = 652.520 Å³
Au (atom 18 and its equivalents): n₀ = 8.8569, χ₀ = -0.1183 eV⁻¹, χ = -0.0846 eV⁻¹, U = 3.364 eV
Au (atom 19 and its equivalents): n₀ = 8.8569, χ₀ = -0.1183 eV⁻¹, χ = -0.0846 eV⁻¹, U = 3.364 eV

U by element, polymorph S5. The U used comes from the state before the last search, as the mean over that element's sites, and the last column is how far it moves when recalculated in that search's lowest state
element  U used (eV)  from             change (eV)
Au       3.36         linear response  no usable value

Occupation-matrix control in r²SCAN+U, polymorph S5, Au with 8 electrons: 12 of 12 starts converged, and the lowest 12 end within 1 meV an ion of each other
above lowest (eV an ion)  gap (eV)  moments (μB)
0.0000                    2.52      Au -0.00,-0.00

Our DFT code, U-ramping in r²SCAN+U, polymorph S5 (some columns)
ramp step   1: up U = 0.0000 eV  F+E_penalty+E_count = -61541.42918871 eV  (n_scf = 20, accepted)
ramp step   2: up U = 0.2500 eV  F+E_penalty+E_count = -61541.26644213 eV  (n_scf = 8, accepted)
ramp step   3: up U = 0.5000 eV  F+E_penalty+E_count = -61541.10437125 eV  (n_scf = 8, accepted)
ramp step   4: up U = 1.0000 eV  F+E_penalty+E_count = -61540.78219376 eV  (n_scf = 9, accepted)
ramp step   5: up U = 1.5000 eV  F+E_penalty+E_count = -61540.46253398 eV  (n_scf = 9, accepted)
ramp step   6: up U = 2.2500 eV  F+E_penalty+E_count = -61539.98751063 eV  (n_scf = 9, accepted)
ramp step   7: up U = 3.0000 eV  F+E_penalty+E_count = -61539.51751742 eV  (n_scf = 9, accepted)
ramp step   8: up U = 3.3600 eV  F+E_penalty+E_count = -61539.29360450 eV  (n_scf = 8, accepted)

The routes to the ground state at that U, polymorph S5. Each is named for its start, which the run is free to leave. The fillings tried have the nominal charge's count of electrons, or one within an electron of it. Where none of them beat the state that the search began with, an element's lowest filling is that state's
route                          E (eV)       gap (eV)  moments (μB)
lowest of all                  -61539.2936  2.518     Au -0.00,-0.00
each element's lowest filling  -61539.2936  2.518     Au +0.00,+0.00
Our code's search              -61539.2936  2.518     Au +0.00,+0.00
U-ramping                      -61539.2936  2.518     Au +0.00,+0.00

### Limits

An order is the lowest only among the collinear ones that were tried, and on the one state of the open shells that they started from. Any temperature is for classical spins with fitted couplings. For an open f shell that isn't half filled, those leave out the shell's large anisotropy, and the temperature is no prediction.

## Charges and bonding of Ba2AuF7 in polymorph S5

It is one ordered structure, in space group C2/c.

Bader's analysis divides space at the surfaces across which the electron density has no gradient, so that each nucleus has a basin. The basins were found in the density of all electrons, rebuilt from the projector-augmented waves, with the weights of Yu and Trinkle in critic2. The smooth valence density was then added up in them, since a grid can't resolve the cusps at the nuclei.

The cell has 20 atoms, and these vectors in Å, which fix the axes x, y and z and all fractional coordinates: a₁ = (0.0000, 4.4136, 0.0000); a₂ = (-2.2405, 0.0000, 7.3611); a₃ = (10.1001, -2.2068, -0.1905). The density is that of r²SCAN+rVV10 in VASP at 600 eV, on a 6×3×3 mesh of k-points, and is tabulated on a grid of 64×120×150 points.

```
       N       E                     dE             d eps       ncg     rms          rms(c)
DAV:   1    -0.308781887406E+03   -0.30878E+03   -0.41743E+00  8032   0.185E+01    0.784E+00
DAV:   2    -0.308758550720E+03    0.23337E-01   -0.32099E-01  9192   0.753E+00    0.355E+00
DAV:   3    -0.308755779129E+03    0.27716E-02   -0.78466E-02  9344   0.197E+00    0.120E+00
DAV:   4    -0.308754988396E+03    0.79073E-03   -0.10540E-02  9072   0.111E+00    0.472E-01
DAV:   5    -0.308755044784E+03   -0.56388E-04   -0.13420E-03  9760   0.319E-01    0.872E-02
DAV:   6    -0.308755047327E+03   -0.25436E-05   -0.31728E-04  8800   0.153E-01    0.233E-02
DAV:   7    -0.308755049977E+03   -0.26501E-05   -0.34674E-05  5632   0.484E-02
   1 F= -.30875505E+03 E0= -.30875505E+03  d E =-.839333E-54
```

This is critic2's table, with the atoms in order of atomic number. Volumes are in bohr³, each of 0.14818 Å³. The last column has the valence electrons in each basin, and the columns cp, ncp and mult, which label the sites, aren't used. Nor are Pop and Lap, the sums of the whole density and its Laplacian, which the cusps spoil.

```
* Integrated atomic properties
# Integrable properties 1 to 4
# Id   cp   ncp   Name  Z   mult     Volume            Pop             Lap          electrons
  1    1    1      F    9   --   9.51585624E+01  9.80798801E+00  1.83532576E+01  7.83947003E+00
  2    2    1      F    9   --   9.51521074E+01  9.77957319E+00 -9.44965694E+01  7.83926485E+00
  3    3    2      F    9   --   9.41621776E+01  9.64366640E+00 -8.59280932E+02  7.61460174E+00
  4    4    2      F    9   --   9.38424196E+01  9.57578173E+00  5.03329343E+02  7.61267365E+00
  5    5    3      F    9   --   9.95485027E+01  9.68225689E+00  2.05768211E+02  7.60383367E+00
  6    6    3      F    9   --   9.91526081E+01  9.60651085E+00  5.17910518E+01  7.60166415E+00
  7    7    3      F    9   --   9.91526081E+01  9.60651085E+00  5.17910518E+01  7.60166415E+00
  8    8    3      F    9   --   9.95485027E+01  9.68225689E+00  2.05768211E+02  7.60383367E+00
  9    9    2      F    9   --   9.38424196E+01  9.57578173E+00  5.03329300E+02  7.61267365E+00
  10   10   2      F    9   --   9.41621776E+01  9.64366640E+00 -8.59280970E+02  7.61460174E+00
  11   11   1      F    9   --   9.51521074E+01  9.77957319E+00 -9.44965806E+01  7.83926485E+00
  12   12   1      F    9   --   9.51585624E+01  9.80798801E+00  1.83532581E+01  7.83947003E+00
  13   13   4      F    9   --   9.61821600E+01  9.92259142E+00 -3.87713850E+00  7.84858641E+00
  14   14   4      F    9   --   9.61821600E+01  9.92259142E+00 -3.87713850E+00  7.84858641E+00
  15   15   5      Ba   56  --   1.53622389E+02  5.23039642E+01  7.13518480E+02  8.27780763E+00
  16   16   5      Ba   56  --   1.53700101E+02  5.23880260E+01 -4.93215013E+02  8.27789507E+00
  17   17   5      Ba   56  --   1.53700101E+02  5.23880260E+01 -4.93214976E+02  8.27789507E+00
  18   18   5      Ba   56  --   1.53622389E+02  5.23039642E+01  7.13518509E+02  8.27780763E+00
  19   19   6      Au   79  --   1.20401103E+02  3.99840013E+03  1.99128404E+02  1.74846501E+01
  20   20   6      Au   79  --   1.20269655E+02  3.99840120E+03 -2.82909760E+02  1.74837544E+01
------------------------------------------------------------------------------------------------
  Sum                            2.20171281E+03  8.34222205E+03 -9.98682026E-10  1.75999999E+02
```

critic2 took 4.1 s, reading the grids included, with 16 threads (AMD EPYC).

The basins hold 176.000 of the cell's 176 valence electrons, and fill 326.26 of its 326.26 Å³. An atom's charge is the valence count that the calculation gives it, less the electrons N in its basin. Its radius is that of a sphere of the basin's volume.

| Site | Atoms | Fractional position | Valence | N | Charge (e) | Volume (Å³) | Radius (Å) |
| --- | --- | --- | --- | --- | --- | --- | --- |
| Ba | 4 | 0.335 0.978 0.153 | 10 | 8.278 | +1.722 | 22.77 | 1.76 |
| Au | 2 | 0.000 0.000 0.500 | 19 | 17.484 | +1.516 | 17.83 | 1.62 |
| F1 | 4 | 0.309 0.635 0.130 | 7 | 7.839 | -0.839 | 14.10 | 1.50 |
| F2 | 4 | 0.955 0.866 0.305 | 7 | 7.614 | -0.614 | 13.93 | 1.49 |
| F3 | 4 | 0.812 0.618 0.442 | 7 | 7.603 | -0.603 | 14.72 | 1.52 |
| F4 | 2 | 0.261 0.250 0.000 | 7 | 7.849 | -0.849 | 14.25 | 1.50 |

For an error bar the charges were found again in r²SCAN with lighter settings: 500 eV, a 3×2×2 mesh, a grid of 54×96×128 points and no rVV10.

```
* Integrated atomic properties
# Integrable properties 1 to 4
# Id   cp   ncp   Name  Z   mult     Volume            Pop             Lap          electrons
  1    1    1      F    9   --   9.51311464E+01  9.80006064E+00  7.18799666E+01  7.84031447E+00
  2    2    1      F    9   --   9.50971549E+01  9.77485550E+00  4.79191345E+01  7.84007758E+00
  3    3    2      F    9   --   9.38014546E+01  9.61507329E+00 -8.61230116E+02  7.61338944E+00
  4    4    2      F    9   --   9.34798086E+01  9.97602987E+00 -7.53882945E+02  7.61146731E+00
  5    5    3      F    9   --   9.94297836E+01  9.53323298E+00 -6.89875533E+02  7.60280000E+00
  6    6    3      F    9   --   9.90468224E+01  9.55738557E+00 -7.49955117E+02  7.60064349E+00
  7    7    3      F    9   --   9.90468224E+01  9.55738557E+00 -7.49955128E+02  7.60064349E+00
  8    8    3      F    9   --   9.94297836E+01  9.53323298E+00 -6.89875548E+02  7.60280000E+00
  9    9    2      F    9   --   9.34798086E+01  9.97602987E+00 -7.53883167E+02  7.61146731E+00
  10   10   2      F    9   --   9.38014546E+01  9.61507329E+00 -8.61230079E+02  7.61338944E+00
  11   11   1      F    9   --   9.50971549E+01  9.77485550E+00  4.79191343E+01  7.84007758E+00
  12   12   1      F    9   --   9.51311464E+01  9.80006064E+00  7.18799743E+01  7.84031447E+00
  13   13   4      F    9   --   9.61606051E+01  1.03812972E+01 -5.28467978E+01  7.84858773E+00
  14   14   4      F    9   --   9.61606051E+01  1.03812972E+01 -5.28467991E+01  7.84858773E+00
  15   15   5      Ba   56  --   1.54253625E+02  5.37514311E+01  1.22517208E+03  8.27861358E+00
  16   16   5      Ba   56  --   1.54344132E+02  5.27213720E+01  7.47344150E+02  8.27879022E+00
  17   17   5      Ba   56  --   1.54344132E+02  5.27213720E+01  7.47344377E+02  8.27879022E+00
  18   18   5      Ba   56  --   1.54253625E+02  5.37514311E+01  1.22517204E+03  8.27861358E+00
  19   19   6      Au   79  --   1.20187091E+02  6.89003005E+03  7.49136230E+02  1.74857484E+01
  20   20   6      Au   79  --   1.20036656E+02  6.89003083E+03  1.28181414E+03  1.74848805E+01
------------------------------------------------------------------------------------------------
  Sum                            2.20171281E+03  1.41302824E+04  4.32692104E-10  1.75999996E+02
```

critic2 took 1.9 s, reading the grids included, with 16 threads (Intel(R) Xeon(R) Processor @ 2.80GHz).

Then they were found with those settings in the hybrid HSE06.

```
       N       E                     dE             d eps       ncg     rms          rms(c)
DAV:   1    -0.120070482843E+03   -0.12007E+03   -0.40735E+00  2390   0.148E+01    0.955E+00
DAV:   2    -0.120118440705E+03   -0.47958E-01   -0.27123E-01  2858   0.484E+00    0.859E+00
DAV:   3    -0.120117383982E+03    0.10567E-02   -0.23230E-02  2560   0.153E+00    0.685E+00
DAV:   4    -0.120116020985E+03    0.13630E-02   -0.11257E-03  1084   0.689E-01    0.550E+00
DAV:   5    -0.120115495832E+03    0.52515E-03   -0.28083E-03  1430   0.427E-01    0.416E+00
DAV:   6    -0.120115240851E+03    0.25498E-03   -0.11920E-03  1038   0.362E-01    0.303E+00
DAV:   7    -0.120115067278E+03    0.17357E-03   -0.54372E-04   912   0.297E-01    0.222E+00
DAV:   8    -0.120114978625E+03    0.88653E-04   -0.46136E-04   900   0.288E-01    0.168E+00
DAV:   9    -0.120114948888E+03    0.29736E-04   -0.49561E-04   908   0.260E-01    0.121E+00
DAV:  10    -0.120114941355E+03    0.75338E-05   -0.40009E-04   878   0.262E-01    0.940E-01
DAV:  11    -0.120114948567E+03   -0.72123E-05   -0.36015E-04   870   0.225E-01    0.676E-01
DAV:  12    -0.120114960464E+03   -0.11897E-04   -0.28769E-04   870   0.219E-01    0.533E-01
DAV:  13    -0.120114974044E+03   -0.13580E-04   -0.23885E-04   864   0.184E-01    0.382E-01
DAV:  14    -0.120114987292E+03   -0.13248E-04   -0.19268E-04   848   0.176E-01
   1 F= -.12011499E+03 E0= -.12011499E+03  d E =-.627159E-20
```

```
* Integrated atomic properties
# Integrable properties 1 to 4
# Id   cp   ncp   Name  Z   mult     Volume            Pop             Lap          electrons
  1    1    1      F    9   --   9.54551846E+01  9.81132914E+00  7.21952184E+01  7.85082253E+00
  2    2    1      F    9   --   9.54748026E+01  9.78621986E+00  6.00965692E+01  7.85068154E+00
  3    3    2      F    9   --   9.41641766E+01  9.62797011E+00 -7.58443210E+02  7.62646959E+00
  4    4    2      F    9   --   9.39541589E+01  9.98902154E+00 -8.58289805E+02  7.62477390E+00
  5    5    3      F    9   --   1.00081592E+02  9.54822486E+00 -6.77989531E+02  7.61851134E+00
  6    6    3      F    9   --   9.96121913E+01  9.57231107E+00 -7.68356765E+02  7.61629069E+00
  7    7    3      F    9   --   9.96121950E+01  9.57231104E+00 -7.68354681E+02  7.61629072E+00
  8    8    3      F    9   --   1.00081595E+02  9.54822483E+00 -6.77987009E+02  7.61851133E+00
  9    9    2      F    9   --   9.39541565E+01  9.98902159E+00 -8.58278338E+02  7.62477388E+00
  10   10   2      F    9   --   9.41641793E+01  9.62797014E+00 -7.58445032E+02  7.62646965E+00
  11   11   1      F    9   --   9.54748139E+01  9.78621972E+00  6.00964521E+01  7.85068153E+00
  12   12   1      F    9   --   9.54551967E+01  9.81132899E+00  7.21953649E+01  7.85082249E+00
  13   13   4      F    9   --   9.64880240E+01  1.03946136E+01 -5.87005747E+01  7.86091975E+00
  14   14   4      F    9   --   9.64880220E+01  1.03946136E+01 -5.87001601E+01  7.86091968E+00
  15   15   5      Ba   56  --   1.53577588E+02  5.37318755E+01  1.08534048E+03  8.25870408E+00
  16   16   5      Ba   56  --   1.53471820E+02  5.27015518E+01  8.30344463E+02  8.25862306E+00
  17   17   5      Ba   56  --   1.53471811E+02  5.27015522E+01  8.30330276E+02  8.25862316E+00
  18   18   5      Ba   56  --   1.53577578E+02  5.37318759E+01  1.08534130E+03  8.25870417E+00
  19   19   6      Au   79  --   1.18618393E+02  6.88994512E+03  6.46896629E+02  1.74345393E+01
  20   20   6      Au   79  --   1.18535334E+02  6.88994619E+03  1.50070835E+03  1.74338641E+01
------------------------------------------------------------------------------------------------
  Sum                            2.20171281E+03  1.41302175E+04 -8.59699867E-10  1.75999996E+02
```

The error bar is the root of the sum of the squares of the two changes in each element's mean. It covers the settings and the choice between these two functionals, and not the choice of how to divide space.

| Element | First run (e) | Lighter settings (e) | HSE06 (e) | ± |
| --- | --- | --- | --- | --- |
| Ba | +1.722 | +1.721 | +1.741 | 0.020 |
| Au | +1.516 | +1.515 | +1.566 | 0.051 |
| F | -0.709 | -0.708 | -0.721 | 0.013 |

Hirshfeld's rule divides space otherwise. It shares the density at each point among the atoms in proportion to their free, neutral densities, and usually gives smaller charges. Here it was applied to the smooth valence density of the first run.

```
* Integrated atomic properties
# Integrable properties 1 to 4
# Id   cp   ncp   Name  Z   mult     Volume            Pop             Lap          electrons
  1    1    1      F    9   --   6.01978561E+01  9.24757317E+00 -2.46530340E+00  7.27818225E+00
  2    2    1      F    9   --   6.01978557E+01  9.21936299E+00 -2.45651882E+00  7.27818179E+00
  3    3    2      F    9   --   6.28073732E+01  9.17393907E+00 -2.23095415E+00  7.14329642E+00
  4    4    2      F    9   --   6.28073693E+01  9.10798255E+00 -2.24274907E+00  7.14329603E+00
  5    5    3      F    9   --   6.86549677E+01  9.28371289E+00 -1.78215475E+00  7.20367886E+00
  6    6    3      F    9   --   6.86549614E+01  9.21013729E+00 -1.81993597E+00  7.20367823E+00
  7    7    3      F    9   --   6.86549614E+01  9.21013729E+00 -1.81993597E+00  7.20367823E+00
  8    8    3      F    9   --   6.86549677E+01  9.28371289E+00 -1.78215475E+00  7.20367886E+00
  9    9    2      F    9   --   6.28073693E+01  9.10798255E+00 -2.24274907E+00  7.14329603E+00
  10   10   2      F    9   --   6.28073732E+01  9.17393907E+00 -2.23095415E+00  7.14329642E+00
  11   11   1      F    9   --   6.01978557E+01  9.21936299E+00 -2.45651882E+00  7.27818179E+00
  12   12   1      F    9   --   6.01978561E+01  9.24757317E+00 -2.46530340E+00  7.27818225E+00
  13   13   4      F    9   --   6.16605908E+01  9.32989531E+00 -2.47461726E+00  7.25602218E+00
  14   14   4      F    9   --   6.16605908E+01  9.32989531E+00 -2.47461726E+00  7.25602218E+00
  15   15   5      Ba   56  --   2.49753882E+02  5.36217655E+01  5.78158229E+00  9.59499436E+00
  16   16   5      Ba   56  --   2.49753880E+02  5.37057395E+01  5.75066234E+00  9.59499432E+00
  17   17   5      Ba   56  --   2.49753880E+02  5.37057395E+01  5.75066234E+00  9.59499432E+00
  18   18   5      Ba   56  --   2.49753882E+02  5.36217655E+01  5.78158229E+00  9.59499436E+00
  19   19   6      Au   79  --   1.56367673E+02  3.99920993E+03  3.97080973E+00  1.83036750E+01
  20   20   6      Au   79  --   1.56367669E+02  3.99921190E+03  3.90916787E+00  1.83036750E+01
------------------------------------------------------------------------------------------------
  Sum                            2.20171281E+03  8.34222205E+03  3.40608781E-08  1.75999999E+02
```

critic2 took 9.6 s, reading the grids included, with 16 threads (AMD EPYC).

| Element | Valence | Mean N | Hirshfeld charge (e) | Bader charge (e) |
| --- | --- | --- | --- | --- |
| Ba | 10 | 9.595 | +0.405 | +1.722 |
| Au | 19 | 18.304 | +0.696 | +1.516 |
| F | 7 | 7.215 | -0.215 | -0.709 |

The nominal charges are oxidation states that were assumed with the composition, and not calculated, so they need not be this structure's. Against them the mean Bader charges are Ba +1.72 for +2 (86%), Au +1.52 for +3 (51%) and F -0.71 for -1 (71%).

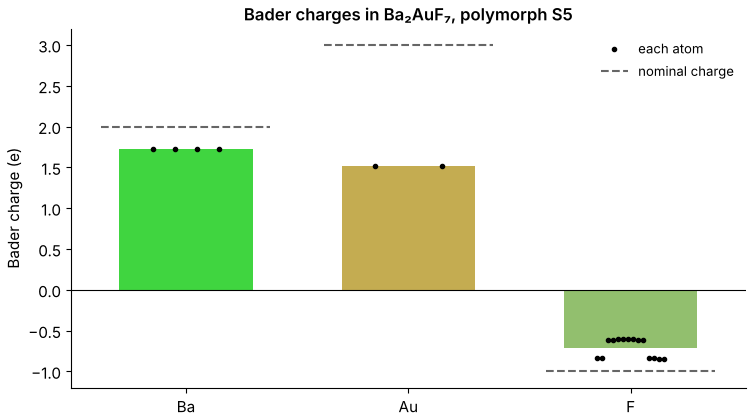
The Bader charge of each atom (dots) and each element's mean (bars), with the assumed nominal charges (dashed).

Neighbours are pairs with no third atom in the sphere that they span, and within 1.2 times either atom's nearest distance, with each distance scaled by the two covalent radii. A contact with under a fifth of the density of the densest one between the same elements is left out, as is one whose line dips twice. Along each pair's straight line the density of all electrons was interpolated, and its least value found. That lies close to the bond critical point of an unbent bond. It is low where closed shells touch, and higher where electrons are shared. Its place divides the distance into two radii.

| Pair | Distance (Å) | In the cell | Least density (e/Å³) | First radius (Å) | Second radius (Å) |
| --- | --- | --- | --- | --- | --- |
| Au–F3 | 1.938 | 4 | 0.923 | 1.03 | 0.91 |
| Au–F2 | 1.938 | 4 | 0.915 | 1.03 | 0.91 |
| Ba–F1 | 2.554 | 4 | 0.257 | 1.40 | 1.15 |
| Ba–F1 | 2.571 | 4 | 0.245 | 1.41 | 1.16 |
| Ba–F1 | 2.576 | 4 | 0.243 | 1.42 | 1.16 |
| Ba–F1 | 2.717 | 4 | 0.180 | 1.49 | 1.22 |
| Ba–F2 | 2.817 | 4 | 0.135 | 1.58 | 1.24 |
| Ba–F3 | 2.857 | 4 | 0.125 | 1.57 | 1.29 |
| Ba–F4 | 2.880 | 4 | 0.127 | 1.58 | 1.30 |
| Ba–F2 | 2.915 | 4 | 0.104 | 1.63 | 1.28 |
| Ba–F4 | 2.965 | 4 | 0.105 | 1.63 | 1.33 |
| Ba–F4 | 3.007 | 4 | 0.095 | 1.65 | 1.35 |
| Ba–F2 | 3.111 | 4 | 0.070 | 1.71 | 1.40 |

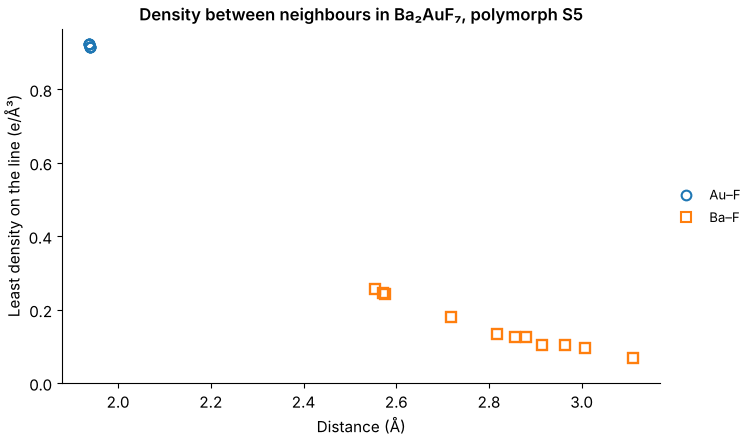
The least electron density on the straight line between each pair of neighbours, against their distance.

This is the density in e/Å³ along the densest contact of each pair of elements, against the share of the way from the first atom to the second.

| Share | Au–F, 1.94 Å | Ba–F, 2.55 Å |
| --- | --- | --- |
| 0.15 | 94.6 | 31.3 |
| 0.20 | 27 | 9.44 |
| 0.25 | 12.7 | 3.44 |
| 0.30 | 6.75 | 1.9 |
| 0.35 | 3.59 | 1.2 |
| 0.40 | 2 | 0.752 |
| 0.45 | 1.26 | 0.464 |
| 0.50 | 0.965 | 0.307 |
| 0.55 | 0.938 | 0.257 |
| 0.60 | 1.12 | 0.303 |
| 0.65 | 1.56 | 0.469 |
| 0.70 | 2.34 | 0.855 |
| 0.75 | 3.67 | 1.68 |
| 0.80 | 5.79 | 3.35 |
| 0.85 | 8.72 | 6.57 |

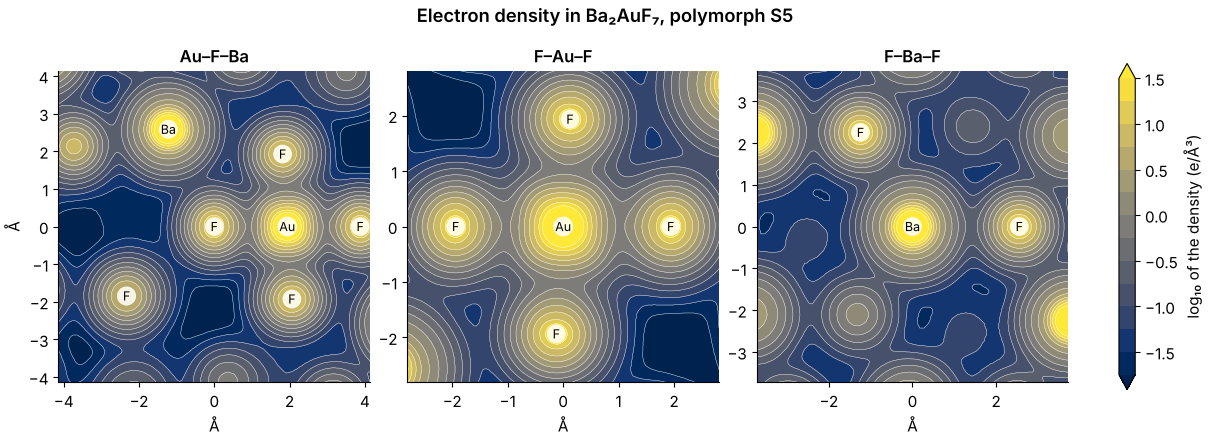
The density of all electrons in planes through Au–F–Ba, F–Au–F and F–Ba–F, with contours a quarter of a decade apart. Atoms within 0.35 Å of a plane are labelled.

The electron localisation function, ELF, is near 1 where electrons pair, 0.5 in a uniform gas, and near 0 between closed shells. It was found from the smooth valence orbitals on a grid of 28×48×64 points, so it is only qualitative near a nucleus, and means nothing inside the cores. These are its values along the same lines.

| Share | Au–F | Ba–F |
| --- | --- | --- |
| 0.25 | 0.55 | 0.86 |
| 0.30 | 0.47 | 0.89 |
| 0.35 | 0.36 | 0.88 |
| 0.40 | 0.24 | 0.80 |
| 0.45 | 0.18 | 0.52 |
| 0.50 | 0.18 | 0.19 |
| 0.55 | 0.29 | 0.09 |
| 0.60 | 0.52 | 0.17 |
| 0.65 | 0.71 | 0.44 |
| 0.70 | 0.78 | 0.72 |
| 0.75 | 0.76 | 0.82 |

| Pair | Mean ELF where the density is least |
| --- | --- |
| Au–F | 0.23 |
| Ba–F | 0.05 |

Its maxima above 0.6 that lie over 0.45 Å from every nucleus mark bonding pairs, lone pairs, or the closed outer shell of an anion or a cation. One this close to a heavy atom can lie inside its core. In a void with almost no density the function is unreliable. Those over 0.5 Å beyond the nearest atom's covalent radius aren't listed. This is the highest beside each site.

| Nearest site | ELF | Fractional position | Distance (Å) | Next nearest | Its distance (Å) |
| --- | --- | --- | --- | --- | --- |
| Ba | 0.92 | 0.500 0.062 0.812 | 0.84 | F2 | 2.27 |
| F3 | 0.87 | 0.571 0.125 0.484 | 0.55 | Au | 2.12 |
| F2 | 0.86 | 0.429 0.396 0.281 | 0.55 | Au | 2.11 |
| F1 | 0.84 | 0.857 0.208 0.156 | 0.56 | Ba | 2.09 |
| F4 | 0.84 | 0.143 0.229 0.969 | 0.55 | F1 | 2.43 |
| Au | 0.69 | 0.929 0.000 0.453 | 0.52 | F2 | 1.60 |

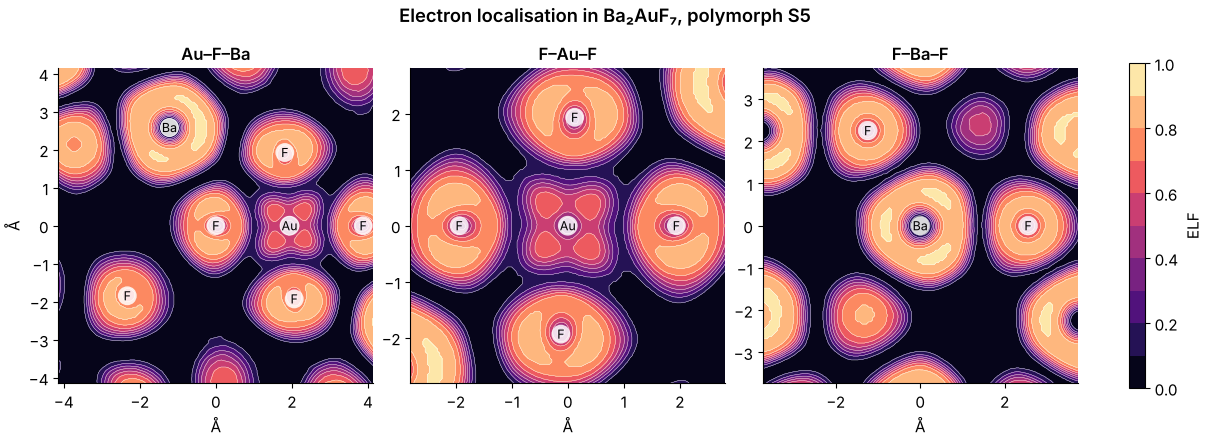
The electron localisation function of the valence electrons in planes through Au–F–Ba, F–Au–F and F–Ba–F. Atoms within 0.35 Å of a plane are labelled, and values inside their cores mean nothing. Any specks or ragged edges where the density is low are numerical noise.

VASP averages an electron's electrostatic energy in the smooth density over a small sphere round each nucleus. Between atoms of one element, a lower energy tends to bind the core electrons more tightly. It isn't a core level, which also feels exchange and correlation, and the true shape of the atom's own shells inside its sphere. So calculated core levels can split by more or less. These are VASP's values in eV, with the atoms in order of atomic number.

```
 average (electrostatic) potential at core
       1-117.9748       2-117.9748       3-120.1752       4-120.1752       5-119.8599
       6-119.8599       7-119.8599       8-119.8599       9-120.1752      10-120.1752
      11-117.9748      12-117.9748      13-117.0397      14-117.0397      15 -87.6318
      16 -87.6318      17 -87.6318      18 -87.6318      19 -98.8270      20 -98.8270
```

| Site | Energy at the core (eV) | Below the element's mean (eV) | Madelung potential of the Bader charges (V) | Of the nominal charges (V) |
| --- | --- | --- | --- | --- |
| Ba | -87.632 | 0.00 | -15.05 | -18.84 |
| Au | -98.827 | 0.00 | -15.20 | -26.79 |
| F1 | -117.975 | -1.03 | +8.07 | +8.20 |
| F2 | -120.175 | +1.17 | +6.70 | +11.91 |
| F3 | -119.860 | +0.85 | +6.63 | +13.41 |
| F4 | -117.040 | -1.97 | +6.58 | +6.06 |

The Madelung potentials are Ewald sums over point charges at the other nuclei. A higher one binds electrons more tightly, but it leaves out the atom's own charge and the shapes of its neighbours, so it need not follow small shifts. Their energy, E = ½ Σ qV, is -5.51 eV per atom with the Bader charges and -11.44 with the nominal ones.

## Inelastic neutron scattering of polymorph S5

The phonons here are calculated in the learned interatomic potential that was used for the structure search.

A neutron that creates a phonon loses that phonon's energy, so the scattering at each momentum transfer Q maps the spectrum. For one mode of angular frequency ω and eigenvector e, the strength is |Σ b·exp(−Q·U·Q/2)·(Q·e)/√m|²·(n + 1)·ħ/(2ω). Σ runs over the primitive cell's N atoms, b is the natural element's coherent scattering length in pymatgen's table, U the atom's mean square displacement, m its mass and n the mode's occupation. The dynamical matrix is taken at Q with the atoms' positions in its phases, so e already holds the phase factor through which the atoms interfere. S(Q, E) is the sum of the strengths in an energy bin, averaged over the directions of Q, and divided by N and by the bin's width. Modes under 0.1 THz are left out.

### Polymorph S5

The phonons are the learned potential's, from a supercell of 300 atoms. In each of 40 shells of Q, 0.25 1/Å thick, 100 vectors were drawn at random. The table gives S(Q, E) in thousandths of fm² per meV and atom, averaged over ranges of Q in 1/Å. Empty rows are skipped. Below the optical modes the scattering comes from few of the vectors, and is the least sure. Warming fills the low modes, but its thermal factor also weakens every one-phonon line, so the warm spectrum can lie under the cold one at high energies.

| Energy (meV) | 20 K, Q 0 to 2 | 20 K, Q 2 to 4 | 20 K, Q 4 to 6 | 20 K, Q 6 to 8 | 20 K, Q 8 to 10 | 300 K, Q 2 to 10 |
| --- | --- | --- | --- | --- | --- | --- |
| 0.0 to 2.1 | 1.4 | 23.9 | 41.1 | 80.8 | 122.7 | 352.0 |
| 2.1 to 4.2 | 3.0 | 36.5 | 112.3 | 180.4 | 207.1 | 390.8 |
| 4.2 to 6.2 | 5.1 | 69.7 | 181.5 | 324.2 | 433.9 | 471.6 |
| 6.2 to 8.3 | 4.7 | 59.9 | 149.8 | 273.4 | 335.3 | 301.5 |
| 8.3 to 10.4 | 4.7 | 55.1 | 129.9 | 239.7 | 315.9 | 227.7 |
| 10.4 to 12.5 | 3.2 | 31.9 | 72.6 | 139.0 | 182.9 | 112.6 |
| 12.5 to 14.5 | 3.6 | 26.8 | 66.6 | 106.7 | 139.0 | 80.4 |
| 14.5 to 16.6 | 0.9 | 7.1 | 19.3 | 29.8 | 45.1 | 23.4 |
| 16.6 to 18.7 | 1.4 | 16.4 | 42.6 | 71.0 | 105.2 | 53.8 |
| 18.7 to 20.8 | 2.6 | 27.0 | 76.2 | 124.3 | 175.2 | 83.9 |
| 20.8 to 22.9 | 4.9 | 36.0 | 87.7 | 153.9 | 218.7 | 91.6 |
| 22.9 to 24.9 | 2.7 | 22.2 | 59.9 | 95.9 | 142.4 | 61.7 |
| 24.9 to 27.0 | 1.8 | 15.0 | 34.4 | 60.9 | 78.2 | 26.1 |
| 27.0 to 29.1 | 5.6 | 29.5 | 72.7 | 126.7 | 181.8 | 50.8 |
| 29.1 to 31.2 | 4.2 | 24.6 | 56.6 | 93.6 | 129.0 | 36.1 |
| 31.2 to 33.2 | 3.7 | 22.3 | 50.6 | 95.6 | 131.8 | 46.2 |
| 33.2 to 35.3 | 4.4 | 25.2 | 63.8 | 107.4 | 142.6 | 44.9 |
| 35.3 to 37.4 | 1.9 | 7.9 | 17.9 | 35.9 | 47.0 | 18.3 |
| 37.4 to 39.5 | 0.9 | 4.1 | 10.0 | 16.3 | 27.0 | 9.5 |
| 39.5 to 41.6 | 2.3 | 10.5 | 27.0 | 44.9 | 65.1 | 24.4 |
| 41.6 to 43.6 | 1.7 | 9.6 | 23.6 | 43.4 | 58.4 | 21.9 |
| 43.6 to 45.7 | 0.1 | 0.2 | 0.6 | 0.6 | 1.3 | 0.4 |
| 70.6 to 72.7 | 0.5 | 7.1 | 18.3 | 31.5 | 41.6 | 9.9 |
| 72.7 to 74.8 | 1.2 | 5.7 | 14.3 | 23.4 | 34.9 | 7.8 |
| 74.8 to 76.9 | 2.1 | 9.4 | 24.4 | 39.6 | 65.8 | 14.3 |
| 76.9 to 78.9 | 0.4 | 2.5 | 7.1 | 11.0 | 16.7 | 3.9 |
| 78.9 to 81.0 | 0.0 | 0.2 | 0.4 | 0.6 | 1.5 | 0.3 |

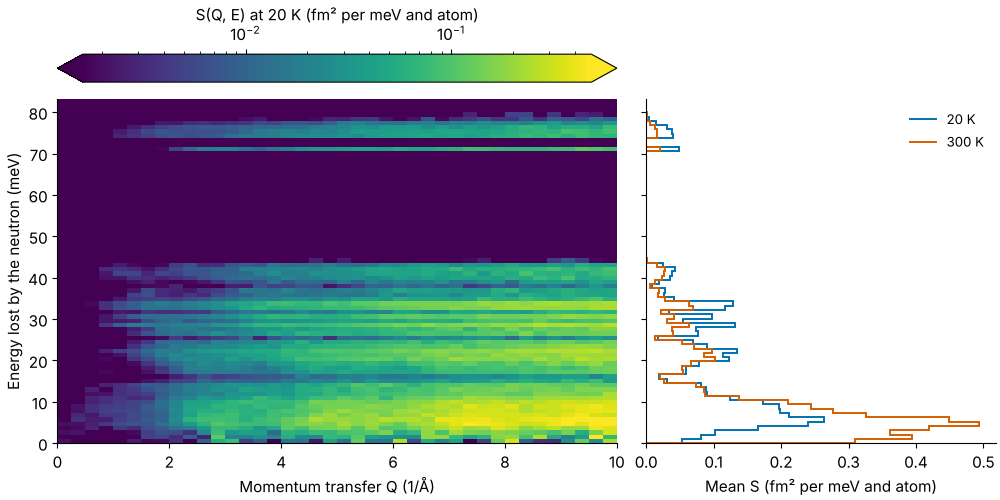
The coherent one-phonon scattering by a powder of S5 at 20 K (left, on a logarithmic scale), and its mean over Q from 2 to 10 1/Å at two temperatures (right). The speckle comes from sampling 100 vectors in each shell of Q.

These are the peaks of the mean spectrum at 20 K. A peak is a bin, 1.04 meV wide, that stands over three combined standard errors above the dip between it and any higher one. The search starts after the first bin that lies wholly above 0.1 THz, and at most the ten highest are listed.

| Energy (meV) | THz | S (fm² per meV and atom) | Standard error of S over ten batches of directions |
| --- | --- | --- | --- |
| 5.7 | 1.38 | 0.2643 | ±0.0035 |
| 22.3 | 5.40 | 0.1347 | ±0.0018 |
| 28.6 | 6.91 | 0.1318 | ±0.0010 |
| 30.6 | 7.41 | 0.0973 | ±0.0016 |
| 33.8 | 8.16 | 0.1282 | ±0.0029 |
| 42.1 | 10.17 | 0.0433 | ±0.0015 |
| 71.2 | 17.21 | 0.0492 | ±0.0006 |
| 74.3 | 17.96 | 0.0391 | ±0.0004 |

### Limits

As a test, six supercells were drawn from the harmonic phonons' own distribution of displacements, with zero-point motion. This is the rms force that the harmonic constants miss in them, as a share of the whole, at the first of 100, 300 and 600 K where it passes 40%. A large share need not shift an element's mean frequency much.

| T (K) | All atoms of S5 | F | Ba | Au |
| --- | --- | --- | --- | --- |
| 600 | 48% | 54% | 47% | 34% |

The bars cover the sampling alone. Incoherent scattering, absorption, scattering by several phonons and the modes' widths are left out, as is which Q and E an instrument can reach. For these phonons DFT's structure of S5 was relaxed afresh in the learned potential, which changed it by 2.8% in volume and up to 0.34 Å in an atom's place. The phonons are those of the result, which can differ from the search's structure too. With the force constants interpolated between the supercell's own wave vectors, S5 has imaginary modes down to 0.22i THz, which are left out of any sum that meets them. At q = (1/24, −1/8, −1/24) in the conventional cell's reciprocal axes, interpolation gives 0.22i THz, and a supercell that holds that wave vector gives 0.29 THz. So that mode is an artefact of the interpolation. In S5 48% of the rms force at 600 K isn't harmonic, so its values at that temperature and above are rough. No separate long-range electric term is added to the phonons, so the splitting of longitudinal from transverse optical modes is missing at Γ and rough near it.

## Powder patterns and thermal motion of polymorph S5

DFT here is VASP in r²SCAN+rVV10.

The phonons here are calculated in the learned interatomic potential that was used for the structure search.

A powder pattern is how a laboratory would recognise the phase. The lines' places follow from the cell by Bragg's law, λ = 2d sin θ, and their strengths from the structure factor F = Σ f·exp(−2π² g·U·g)·exp(2πi g·r), summed over the atoms. Here g is the reciprocal vector of length 1/d, r an atom's place, U its tensor of mean square displacements, and f its scattering strength. For X-rays f starts at the atomic number and falls with sin θ/λ, and for neutrons it's a fixed length, which doesn't grow with the atomic number. Both come from standard tables for neutral, natural atoms. The wavelength is set to λ = 1.5406 Å (copper Kα₁) throughout.

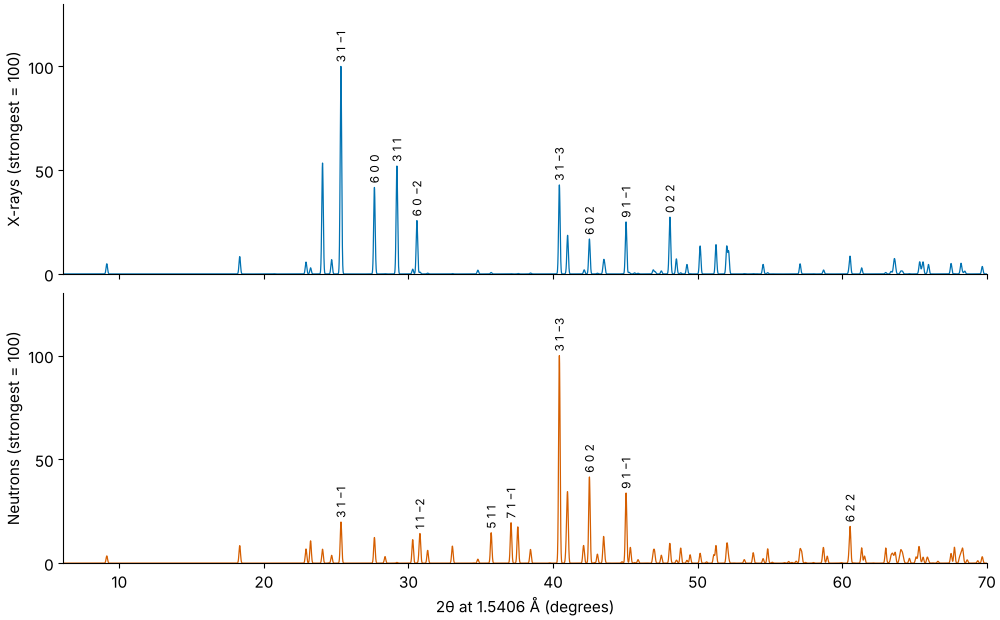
The calculated powder pattern of S5, for X-rays (top) and neutrons (bottom). Lines are given a full width of 0.12°, and some strong peaks are labelled, in the conventional cell of S5, by the reflection that adds the most at their top.

### Polymorph S5

DFT's static cell, in C2/c, has a = 20.204, b = 4.414 and c = 7.695 Å, with α = 90.0°, β = 108.0° and γ = 90.0°. The thermal strain comes from the learned potential's phonons in twelve strained cells. To first order it is the elastic compliance times Σ E·γ/V, where E is a mode's energy with its zero-point part, γ its Grüneisen tensor and V the volume. At 300 K that gives 0.74%, −0.34% and 1.09% along a, b and c. The cell then has a = 20.353, b = 4.399 and c = 7.778 Å, with α = 90.0°, β = 108.1° and γ = 90.0°, which is 1.4% larger in volume. The fractional coordinates are left as DFT's.

#### Thermal motion

An atom of mass m has U = Σ E·e·e*/(m·ω²), averaged over the mesh's wave vectors and summed over the branches, where E is a mode's energy with its zero-point part and e the atom's part of its eigenvector. These come from the learned potential's harmonic phonons, on a mesh of 14×10×6. A finite mesh misses a little of the longest waves' motion. At 300 K the distinct sites have the following, in Å², with B = 8π²U for the mean.

| Element and Wyckoff letter | x | y | z | Least U | Middle | Greatest | Mean U | B |
| --- | --- | --- | --- | --- | --- | --- | --- | --- |
| F f | 0.0648 | 0.2443 | 0.1348 | 0.0133 | 0.0162 | 0.0234 | 0.0176 | 1.39 |
| F f | 0.1523 | 0.8029 | 0.3657 | 0.0107 | 0.0205 | 0.0631 | 0.0314 | 2.48 |
| F f | 0.2209 | 0.5907 | 0.1176 | 0.0218 | 0.0342 | 0.0441 | 0.0334 | 2.64 |
| F e | 0.0000 | 0.2612 | 0.7500 | 0.0159 | 0.0248 | 0.0281 | 0.0229 | 1.81 |
| Ba f | 0.0766 | 0.2581 | 0.4778 | 0.0096 | 0.0127 | 0.0150 | 0.0125 | 0.98 |
| Au c | 0.2500 | 0.7500 | 0.5000 | 0.0092 | 0.0131 | 0.0228 | 0.0150 | 1.19 |

| T (K) | Mean U of F | Mean U of Ba | Mean U of Au |
| --- | --- | --- | --- |
| 0 | 0.0052 | 0.0015 | 0.0014 |
| 100 | 0.0104 | 0.0044 | 0.0052 |
| 200 | 0.0184 | 0.0084 | 0.0101 |
| 300 | 0.0268 | 0.0125 | 0.0150 |
| 400 | 0.0354 | 0.0166 | 0.0200 |
| 600 | 0.0526 | 0.0248 | 0.0299 |
| 900 | 0.0787 | 0.0371 | 0.0449 |

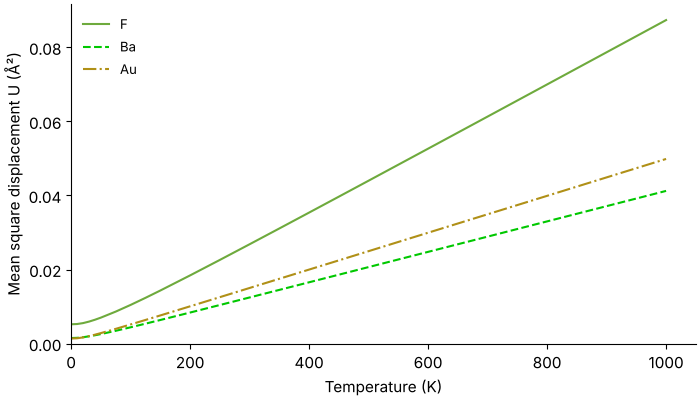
The harmonic mean square displacement along one direction in S5, averaged over directions and over each element's atoms. What remains at 0 K is zero-point motion.

#### The strongest X-ray line, worked through

For 3 1 −1, d = 3.5138 Å, so 2θ = 25.33° and sin θ/λ = 0.1423 per Å. Each element's sum is over its atoms in the calculated cell of 20, and holds their phases and thermal factors.

| Element | f (electrons) | Sum, real part | Imaginary part |
| --- | --- | --- | --- |
| F | 7.69 | 2.079 | 0.000 |
| Ba | 48.34 | −3.910 | 0.000 |
| Au | 72.01 | −1.941 | 0.000 |

Adding f times each sum gives |F| = 312.8 electrons. The line's strength is |F|² times the number of equivalent reflections, 4, times the Lorentz and polarisation factor (1 + cos²2θ)/(sin²θ·cos θ) = 38.8. Neutrons have the same form without the factor 1 + cos²2θ.

#### Lines

From 2θ = 3.1° to 70°, 93 distinct reflections reach 1% of the strongest for X-rays or for neutrons. Reflections that overlap are listed apart.

| h k l | d (Å) | 2θ (°) | Equivalents | X-ray F (electrons) | X-ray strength (strongest = 100) | Neutron F (fm) | Neutron strength (strongest = 100) |
| --- | --- | --- | --- | --- | --- | --- | --- |
| 2 0 0 | 9.6727 | 9.14 | 2 | 34.7 | 5.0 | 5.5 | 3.5 |
| 4 0 0 | 4.8364 | 18.33 | 2 | 91.7 | 8.4 | 17.1 | 8.4 |
| 2 0 −2 | 3.8783 | 22.91 | 2 | 95.7 | 5.8 | 19.1 | 6.8 |
| 1 1 −1 | 3.8261 | 23.23 | 4 | 49.3 | 3.0 | 17.2 | 10.8 |
| 0 0 2 | 3.6966 | 24.06 | 2 | 307.7 | 53.9 | 19.9 | 6.7 |
| 1 1 1 | 3.6037 | 24.68 | 4 | 80.4 | 7.0 | 10.8 | 3.8 |
| 3 1 −1 | 3.5138 | 25.33 | 4 | 312.8 | 100.0 | 22.9 | 16.1 |
| 4 0 −2 | 3.5101 | 25.35 | 2 | 46.8 | 1.1 | 16.6 | 4.2 |
| 6 0 0 | 3.2242 | 27.64 | 2 | 314.7 | 42.1 | 30.8 | 12.4 |
| 2 0 2 | 3.1426 | 28.38 | 2 | 16.5 | 0.1 | 16.0 | 3.2 |
| 3 1 1 | 3.0561 | 29.20 | 4 | 263.6 | 52.5 | 3.9 | 0.3 |
| 5 1 −1 | 2.9482 | 30.29 | 4 | 57.7 | 2.3 | 22.8 | 11.3 |
| 6 0 −2 | 2.9208 | 30.58 | 2 | 275.4 | 26.0 | 3.1 | 0.1 |
| 5 1 0 | 2.9051 | 30.75 | 4 | 11.8 | 0.1 | 13.4 | 3.8 |
| 1 1 −2 | 2.9007 | 30.80 | 4 | 35.6 | 0.9 | 23.4 | 11.6 |
| 3 1 −2 | 2.8532 | 31.33 | 4 | 24.6 | 0.4 | 17.3 | 6.2 |
| 1 1 2 | 2.7093 | 33.04 | 4 | 18.6 | 0.2 | 21.0 | 8.2 |
| 4 0 2 | 2.5760 | 34.80 | 2 | 84.1 | 1.8 | 15.0 | 1.9 |
| 5 1 1 | 2.5117 | 35.72 | 4 | 38.0 | 0.7 | 30.2 | 14.6 |
| 7 1 −1 | 2.4219 | 37.09 | 4 | 15.5 | 0.1 | 36.0 | 19.4 |
| 8 0 −2 | 2.3928 | 37.56 | 2 | 23.9 | 0.1 | 46.7 | 16.0 |
| 3 1 2 | 2.3905 | 37.60 | 4 | 17.0 | 0.1 | 11.4 | 1.9 |
| 7 1 0 | 2.3401 | 38.44 | 4 | 32.7 | 0.4 | 21.7 | 6.6 |
| 3 1 −3 | 2.2289 | 40.44 | 4 | 341.2 | 43.3 | 88.2 | 100.0 |
| 1 1 −3 | 2.2034 | 40.93 | 4 | 35.2 | 0.4 | 27.6 | 9.6 |
| 0 2 0 | 2.1993 | 41.01 | 2 | 321.7 | 18.6 | 70.7 | 31.3 |
| 2 2 0 | 2.1445 | 42.10 | 4 | 2.8 | 0.0 | 24.3 | 7.0 |
| 5 1 −3 | 2.1420 | 42.15 | 4 | 76.5 | 2.0 | 13.8 | 2.3 |
| 6 0 2 | 2.1246 | 42.51 | 2 | 319.7 | 17.0 | 84.1 | 41.5 |
| 2 2 −1 | 2.0987 | 43.07 | 4 | 32.8 | 0.3 | 19.4 | 4.3 |
| 7 1 1 | 2.0791 | 43.49 | 4 | 128.2 | 5.2 | 32.8 | 12.1 |
| 1 1 3 | 2.0759 | 43.56 | 4 | 109.6 | 3.8 | 12.8 | 1.9 |
| 9 1 −1 | 2.0109 | 45.05 | 4 | 294.5 | 25.3 | 56.4 | 33.8 |
| 4 2 −1 | 1.9983 | 45.35 | 4 | 14.8 | 0.1 | 26.9 | 7.6 |
| 7 1 −3 | 1.9764 | 45.88 | 4 | 33.7 | 0.3 | 12.8 | 1.7 |
| 10 0 0 | 1.9345 | 46.93 | 2 | 120.8 | 1.9 | 30.2 | 4.5 |
| 9 1 0 | 1.9312 | 47.01 | 4 | 20.7 | 0.1 | 22.3 | 4.9 |
| 2 2 −2 | 1.9131 | 47.49 | 4 | 75.3 | 1.5 | 19.8 | 3.8 |
| 3 1 3 | 1.8915 | 48.06 | 4 | 242.9 | 14.9 | 27.2 | 7.0 |
| 0 2 2 | 1.8901 | 48.10 | 4 | 242.6 | 14.8 | 18.0 | 3.1 |
| 6 0 −4 | 1.8744 | 48.53 | 2 | 243.0 | 7.3 | 16.2 | 1.2 |
| 4 2 −2 | 1.8637 | 48.83 | 4 | 47.5 | 0.5 | 28.0 | 7.3 |
| 0 0 4 | 1.8483 | 49.26 | 2 | 196.7 | 4.6 | 17.3 | 1.4 |
| 6 2 −1 | 1.8406 | 49.48 | 4 | 20.0 | 0.1 | 21.1 | 4.0 |
| 6 2 0 | 1.8169 | 50.17 | 4 | 244.1 | 13.6 | 23.2 | 4.8 |
| 8 0 2 | 1.7853 | 51.12 | 2 | 12.0 | 0.0 | 30.5 | 4.0 |
| 9 1 −3 | 1.7805 | 51.27 | 4 | 255.8 | 14.2 | 31.4 | 8.4 |
| 6 2 −2 | 1.7569 | 52.01 | 4 | 246.6 | 12.8 | 27.0 | 6.1 |
| 8 0 −4 | 1.7550 | 52.07 | 2 | 91.0 | 0.9 | 33.8 | 4.7 |
| 9 1 1 | 1.7527 | 52.14 | 4 | 223.6 | 10.5 | 13.9 | 1.6 |
| 2 0 4 | 1.7196 | 53.23 | 2 | 38.4 | 0.1 | 20.6 | 1.7 |
| 11 1 −1 | 1.7013 | 53.84 | 4 | 26.1 | 0.1 | 25.3 | 5.0 |
| 12 0 −2 | 1.6816 | 54.53 | 2 | 221.2 | 4.6 | 2.8 | 0.0 |
| 7 1 −4 | 1.6816 | 54.53 | 4 | 9.9 | 0.0 | 16.7 | 2.1 |
| 4 2 2 | 1.6726 | 54.84 | 4 | 57.0 | 0.6 | 30.1 | 6.9 |
| 12 0 0 | 1.6121 | 57.09 | 2 | 240.3 | 4.9 | 42.0 | 6.3 |
| 10 0 −4 | 1.6094 | 57.19 | 2 | 14.0 | 0.0 | 37.7 | 5.1 |
| 9 1 −4 | 1.5725 | 58.66 | 4 | 13.1 | 0.0 | 19.8 | 2.7 |
| 4 0 4 | 1.5713 | 58.71 | 2 | 153.9 | 1.9 | 40.6 | 5.7 |
| 2 2 3 | 1.5652 | 58.96 | 4 | 13.2 | 0.0 | 22.2 | 3.4 |
| 10 0 2 | 1.5298 | 60.47 | 2 | 137.6 | 1.4 | 26.5 | 2.3 |
| 6 2 2 | 1.5280 | 60.54 | 4 | 233.7 | 8.2 | 50.8 | 16.9 |
| 7 1 3 | 1.5101 | 61.34 | 4 | 142.5 | 2.9 | 33.8 | 7.4 |
| 11 1 1 | 1.5057 | 61.54 | 4 | 4.8 | 0.0 | 23.1 | 3.4 |
| 10 2 −2 | 1.4741 | 63.01 | 4 | 71.7 | 0.7 | 34.4 | 7.3 |
| 13 1 −1 | 1.4664 | 63.38 | 4 | 95.4 | 1.2 | 23.0 | 3.3 |
| 4 2 3 | 1.4644 | 63.47 | 4 | 30.4 | 0.1 | 24.4 | 3.6 |
| 5 1 −5 | 1.4630 | 63.54 | 4 | 95.6 | 1.2 | 15.0 | 1.4 |
| 3 1 −5 | 1.4619 | 63.60 | 4 | 198.3 | 5.3 | 14.8 | 1.3 |
| 12 0 −4 | 1.4604 | 63.67 | 2 | 234.4 | 3.7 | 38.7 | 4.6 |
| 4 2 −4 | 1.4545 | 63.96 | 4 | 9.5 | 0.0 | 18.4 | 2.0 |
| 10 2 0 | 1.4526 | 64.05 | 4 | 99.4 | 1.3 | 30.3 | 5.5 |
| 14 0 −2 | 1.4506 | 64.15 | 2 | 25.3 | 0.0 | 25.6 | 2.0 |
| 2 2 −4 | 1.4503 | 64.16 | 4 | 95.8 | 1.2 | 20.3 | 2.5 |
| 11 1 −4 | 1.4487 | 64.25 | 4 | 16.1 | 0.0 | 15.3 | 1.4 |
| 1 3 −1 | 1.4407 | 64.64 | 4 | 32.1 | 0.1 | 19.7 | 2.3 |
| 7 1 −5 | 1.4317 | 65.10 | 4 | 12.3 | 0.0 | 22.1 | 2.9 |
| 1 3 1 | 1.4278 | 65.30 | 4 | 68.0 | 0.6 | 31.2 | 5.7 |
| 6 2 −4 | 1.4266 | 65.36 | 4 | 210.9 | 5.6 | 24.0 | 3.4 |
| 6 0 4 | 1.4239 | 65.50 | 2 | 177.7 | 2.0 | 9.6 | 0.3 |
| 3 3 −1 | 1.4221 | 65.60 | 4 | 209.0 | 5.5 | 22.0 | 2.8 |
| 5 1 4 | 1.4169 | 65.87 | 4 | 10.9 | 0.0 | 13.2 | 1.0 |
| 13 1 −3 | 1.4164 | 65.89 | 4 | 57.2 | 0.4 | 17.3 | 1.7 |
| 0 2 4 | 1.4150 | 65.97 | 4 | 190.6 | 4.5 | 12.2 | 0.9 |
| 3 3 1 | 1.3860 | 67.53 | 4 | 207.3 | 5.1 | 28.8 | 4.7 |
| 14 0 0 | 1.3818 | 67.76 | 2 | 50.0 | 0.1 | 52.4 | 7.7 |
| 5 3 −1 | 1.3755 | 68.11 | 4 | 34.4 | 0.1 | 21.3 | 2.5 |
| 9 1 −5 | 1.3737 | 68.22 | 4 | 210.7 | 5.1 | 28.0 | 4.3 |
| 8 2 −4 | 1.3718 | 68.32 | 4 | 74.7 | 0.6 | 34.3 | 6.5 |
| 1 1 5 | 1.3691 | 68.47 | 4 | 109.1 | 1.4 | 1.3 | 0.0 |
| 10 2 1 | 1.3663 | 68.64 | 4 | 0.5 | 0.0 | 16.2 | 1.4 |
| 6 2 3 | 1.3535 | 69.38 | 4 | 2.2 | 0.0 | 14.7 | 1.2 |
| 9 1 3 | 1.3482 | 69.69 | 4 | 181.2 | 3.6 | 22.5 | 2.7 |

### Limits

As a test, six supercells were drawn from the harmonic phonons' own distribution of displacements, with zero-point motion. This is the rms force that the harmonic constants miss in them, as a share of the whole, at the first of 100, 300 and 600 K where it passes 40%. A large share need not shift an element's mean frequency much.

| T (K) | All atoms of S5 | F | Ba | Au |
| --- | --- | --- | --- | --- |
| 600 | 48% | 54% | 47% | 34% |

Texture, absorption, anomalous scattering and diffuse scattering are left out. The peaks' angles have no error bar, since the learned potential's relaxed structure is too far from DFT's for their lines to be compared. For these phonons DFT's structure of S5 was relaxed afresh in the learned potential, which changed it by 2.8% in volume and up to 0.34 Å in an atom's place. Only the thermal motion and expansion come from the result, which can differ from the search's structure too. With the force constants interpolated between the supercell's own wave vectors, S5 has imaginary modes down to 0.22i THz, which are left out of any sum that meets them. At q = (1/24, −1/8, −1/24) in the conventional cell's reciprocal axes, interpolation gives 0.22i THz, and a supercell that holds that wave vector gives 0.29 THz. So that mode is an artefact of the interpolation. In S5 48% of the rms force at 600 K isn't harmonic, so its values at that temperature and above are rough. No separate long-range electric term is added to the phonons, so the splitting of longitudinal from transverse optical modes is missing at Γ and rough near it.

Further known sources of error: a numerical error that none of the above covers.

## Local structure and the atoms' vibrations of polymorph S5

The phonons here are calculated in the learned interatomic potential that was used for the structure search.

Total scattering and X-ray absorption fine structure see distances between atoms, blurred by vibration. Neighbours tend to move together, so the blur is less than their separate motions would give. For two atoms joined by the unit vector d, the mean square relative displacement is σ² = d·U₁·d + d·U₂·d − 2⟨(d·u₁)(d·u₂)⟩, where U is an atom's own mean square displacement and the last term is summed over all the phonons with their phases.

### Polymorph S5

The phonons are the learned potential's, from a supercell of 300 atoms and a mesh of 14×10×6 wave vectors. Distances are those of its static structure, with no thermal expansion.

#### Near contacts

Each row is a set of contacts that symmetry makes equal, in the first shell of its two elements. Two elements are listed if their shortest distance is within 1.25 times the larger of their nearest-neighbour distances. A shell ends at the widest gap in their distances that begins within 1.35 times the shortest. σ² is in Å². The last column is the share of the two atoms' separate motion at 300 K that their moving together removes.

| Pair | Length (Å) | In the primitive cell | σ² at 20 K | σ² at 100 K | σ² at 200 K | σ² at 300 K | σ² at 450 K | σ² at 600 K | Correlation |
| --- | --- | --- | --- | --- | --- | --- | --- | --- | --- |
| Ba–F | 2.552 | 4 | 0.0037 | 0.0042 | 0.0056 | 0.0075 | 0.0107 | 0.0139 | 70% |
| Ba–F | 2.586 | 4 | 0.0040 | 0.0046 | 0.0063 | 0.0086 | 0.0122 | 0.0159 | 67% |
| Ba–F | 2.637 | 4 | 0.0044 | 0.0054 | 0.0080 | 0.0110 | 0.0159 | 0.0209 | 64% |
| Ba–F | 2.718 | 4 | 0.0059 | 0.0075 | 0.0118 | 0.0167 | 0.0243 | 0.0321 | 51% |
| Ba–F | 2.749 | 4 | 0.0054 | 0.0073 | 0.0115 | 0.0163 | 0.0238 | 0.0314 | 42% |
| Ba–F | 2.758 | 4 | 0.0045 | 0.0058 | 0.0089 | 0.0125 | 0.0181 | 0.0239 | 57% |
| Ba–F | 2.790 | 4 | 0.0068 | 0.0103 | 0.0175 | 0.0253 | 0.0372 | 0.0493 | 30% |
| Ba–F | 2.806 | 4 | 0.0046 | 0.0065 | 0.0105 | 0.0149 | 0.0217 | 0.0287 | 44% |
| Ba–F | 2.814 | 4 | 0.0052 | 0.0083 | 0.0139 | 0.0200 | 0.0294 | 0.0388 | 48% |
| Au–F | 1.916 | 4 | 0.0016 | 0.0016 | 0.0017 | 0.0019 | 0.0022 | 0.0027 | 96% |
| Au–F | 1.917 | 4 | 0.0016 | 0.0016 | 0.0017 | 0.0019 | 0.0022 | 0.0027 | 91% |

Where a shell is narrow, a measurement sees its thermal σ² and the static variance of its lengths added together. By kind, and split at any gap of over 0.2 Å, these are:

| Pair | Contacts in the primitive cell | Mean length (Å) | Static variance (Å²) | Thermal σ² at 20 K (Å²) | At 300 K | Range of lengths (Å) | Range of σ² at 300 K |
| --- | --- | --- | --- | --- | --- | --- | --- |
| Ba–F | 36 | 2.712 | 0.0084 | 0.0050 | 0.0148 | 2.552 to 2.814 | 0.0075 to 0.0253 |
| Au–F | 8 | 1.917 | 0.0000 | 0.0016 | 0.0019 | 1.916 to 1.917 | 0.0019 to 0.0019 |

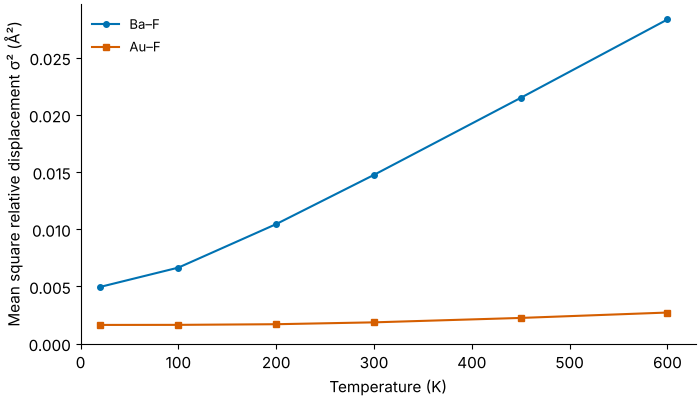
The mean σ² of each kind of near contact in S5. A stiff bond has a small value that rises slowly.

#### Pair distribution

Every pair within 13.5 Å adds a Gaussian of variance σ² at its distance. With ρᵢⱼ(r) the pairs of two elements per Å and per atom, each counted from both of its atoms, ρ the atoms per Å³ and w an element's weight, G(r) = Σ wᵢ·wⱼ·ρᵢⱼ(r)/(⟨w⟩²·r) − 4πr·ρ. Here ρ = 1/16.774. For X-rays w is taken as the atomic number, and for neutrons it is the natural element's scattering length in pymatgen's table. At 300 K, in 1/Å²:

| r (Å) | X-rays | neutrons |
| --- | --- | --- |
| 1.20 | −0.90 | −0.90 |
| 1.30 | −0.97 | −0.97 |
| 1.40 | −1.05 | −1.05 |
| 1.50 | −1.12 | −1.12 |
| 1.60 | −1.20 | −1.20 |
| 1.70 | −1.27 | −1.27 |
| 1.80 | −1.23 | −1.21 |
| 1.90 | 2.56 | 3.32 |
| 2.00 | −0.87 | −0.75 |
| 2.10 | −1.57 | −1.57 |
| 2.20 | −1.65 | −1.65 |
| 2.30 | −1.70 | −1.69 |
| 2.40 | −1.49 | −1.42 |
| 2.50 | −0.50 | −0.07 |
| 2.60 | 0.60 | 1.89 |
| 2.70 | 0.90 | 3.16 |
| 2.80 | 0.58 | 3.15 |
| 2.90 | −0.30 | 1.93 |
| 3.00 | −1.13 | 0.67 |
| 3.10 | −1.57 | −0.04 |
| 3.20 | −1.74 | −0.34 |
| 3.30 | −1.81 | −0.46 |
| 3.40 | −1.88 | −0.62 |
| 3.50 | −1.95 | −0.88 |
| 3.60 | −1.74 | −1.14 |
| 3.70 | −1.22 | −1.21 |
| 3.80 | −1.22 | −0.77 |
| 3.90 | −1.09 | −0.99 |
| 4.00 | 0.11 | −1.09 |
| 4.10 | 2.39 | −0.64 |
| 4.20 | 5.70 | 0.00 |
| 4.30 | 7.59 | 0.43 |
| 4.40 | 6.60 | 0.57 |
| 4.50 | 4.34 | 0.77 |
| 4.60 | 2.54 | 1.05 |
| 4.70 | 1.25 | 1.16 |
| 4.80 | 0.14 | 1.12 |
| 4.90 | −0.67 | 1.13 |
| 5.00 | −1.16 | 1.09 |
| 5.10 | −1.51 | 0.77 |
| 5.20 | −1.74 | 0.25 |
| 5.30 | −1.76 | −0.20 |
| 5.40 | −1.65 | −0.44 |
| 5.50 | −1.64 | −0.52 |
| 5.60 | −1.75 | −0.62 |
| 5.70 | −1.73 | −0.83 |
| 5.80 | −1.65 | −1.08 |
| 5.90 | −1.79 | −1.26 |
| 6.00 | −1.80 | −1.23 |
| 6.10 | −1.29 | −0.92 |
| 6.20 | −0.64 | −0.49 |
| 6.30 | −0.28 | −0.06 |
| 6.40 | −0.19 | 0.39 |
| 6.50 | −0.13 | 0.81 |
| 6.60 | −0.08 | 1.05 |
| 6.70 | −0.41 | 0.96 |
| 6.80 | −0.77 | 0.56 |
| 6.90 | −0.40 | 0.17 |
| 7.00 | 0.11 | −0.02 |
| 7.10 | 0.19 | −0.03 |
| 7.20 | 0.45 | 0.09 |
| 7.30 | 1.47 | 0.21 |
| 7.40 | 2.64 | 0.24 |
| 7.50 | 2.93 | 0.19 |
| 7.60 | 2.56 | 0.21 |
| 7.70 | 1.93 | 0.25 |
| 7.80 | 1.18 | 0.22 |
| 7.90 | 0.77 | 0.15 |
| 8.00 | 0.65 | 0.00 |

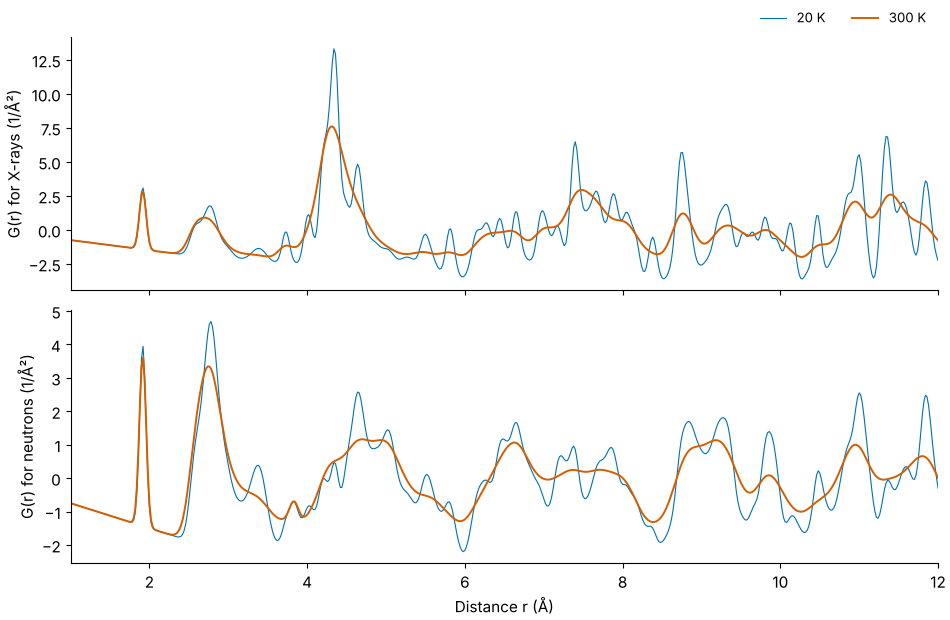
The reduced pair distribution function of S5 at 20 and 300 K, weighted for X-rays and for neutrons. The peaks' widths come from harmonic vibration alone, with no instrument's blur.

#### Kinetic energies and isotopes

An atom's kinetic energy K is half of its share of every mode's energy, and its mean force constant is its mass times its mean square angular frequency. K exceeds the classical 3kT/2 by an amount that, when hot, goes as the force constant over the mass, so among one element's sites the stiffest draws the heavy isotopes most. Modes too soft to count elsewhere are given their classical energy here. For a nominal isotope one unit heavier than the element's mean mass m, whether or not it has one, ln β = (K/kT − 3/2)/(m + 1), to first order in the mass. For the first site below at 300 K that is (43.437/25.852 − 1.5)/(19.00 + 1) = 9.01×10⁻³. Between two phases at equilibrium the difference of their 1000 ln β is the vibrational part of the fractionation, per thousand. In the heaviest elements the nucleus's size matters more.

| Element | Atoms | Nearest neighbour (Å) | K at 20 K (meV) | K at 300 K | K at 600 K | Force constant (N/m) | 1000 ln β at 300 K | At 600 K |
| --- | --- | --- | --- | --- | --- | --- | --- | --- |
| F | 4 | 2.552 | 22.504 | 43.437 | 79.941 | 72 | 9.01 | 2.31 |
| F | 4 | 1.917 | 29.236 | 48.153 | 82.605 | 156 | 18.13 | 4.88 |
| F | 4 | 1.916 | 28.188 | 47.809 | 82.419 | 151 | 17.47 | 4.70 |
| F | 2 | 2.749 | 18.431 | 41.985 | 79.189 | 49 | 6.20 | 1.58 |
| Ba | 4 | 2.552 | 10.204 | 39.865 | 78.105 | 120 | 0.30 | 0.08 |
| Au | 2 | 1.916 | 13.824 | 42.370 | 79.492 | 622 | 0.70 | 0.19 |

### Limits

As a test, six supercells were drawn from the harmonic phonons' own distribution of displacements, with zero-point motion. This is the rms force that the harmonic constants miss in them, as a share of the whole, at the first of 100, 300 and 600 K where it passes 40%. A large share need not shift an element's mean frequency much.

| T (K) | All atoms of S5 | F | Ba | Au |
| --- | --- | --- | --- | --- |
| 600 | 48% | 54% | 47% | 34% |

The motion is harmonic, so the peaks are symmetric. These values have no error bar of their own. For these phonons DFT's structure of S5 was relaxed afresh in the learned potential, which changed it by 2.8% in volume and up to 0.34 Å in an atom's place. The phonons are those of the result, which can differ from the search's structure too. With the force constants interpolated between the supercell's own wave vectors, S5 has imaginary modes down to 0.22i THz, which are left out of any sum that meets them. At q = (1/24, −1/8, −1/24) in the conventional cell's reciprocal axes, interpolation gives 0.22i THz, and a supercell that holds that wave vector gives 0.29 THz. So that mode is an artefact of the interpolation. In S5 48% of the rms force at 600 K isn't harmonic, so its values at that temperature and above are rough. No separate long-range electric term is added to the phonons, so the splitting of longitudinal from transverse optical modes is missing at Γ and rough near it.

## Optical properties of Ba2AuF7 in polymorph S5

It is one ordered structure, in space group C2/c.

#### Set-up

The cell has 20 atoms, and these vectors in Å, which fix the axes x, y and z and all fractional coordinates: a₁ = (0.0000, 4.4136, 0.0000); a₂ = (-2.2405, 0.0000, 7.3611); a₃ = (10.1001, -2.2068, -0.1905). The ground state is that of r²SCAN+rVV10 in VASP, at 600 eV on a 6×3×3 mesh, with 176 valence electrons.

```
       N       E                     dE             d eps       ncg     rms          rms(c)
DAV:   1    -0.308781887405E+03   -0.30878E+03   -0.41743E+00  8032   0.185E+01    0.784E+00
DAV:   2    -0.308758550720E+03    0.23337E-01   -0.32099E-01  9192   0.753E+00    0.355E+00
DAV:   3    -0.308755779129E+03    0.27716E-02   -0.78466E-02  9344   0.197E+00    0.120E+00
DAV:   4    -0.308754988396E+03    0.79073E-03   -0.10540E-02  9072   0.111E+00    0.472E-01
DAV:   5    -0.308755044783E+03   -0.56387E-04   -0.13420E-03  9760   0.319E-01    0.872E-02
DAV:   6    -0.308755047327E+03   -0.25439E-05   -0.31728E-04  8800   0.153E-01    0.233E-02
DAV:   7    -0.308755049977E+03   -0.26504E-05   -0.34674E-05  5632   0.484E-02
   1 F= -.30875505E+03 E0= -.30875505E+03  d E =-.839332E-54
```

Its density was then held while many empty bands were found on other meshes. ε₂ is the sum of the squared dipoles of all the vertical transitions at each energy, integrated by tetrahedra, and ε₁ follows from it by the Kramers–Kronig relation. This treats electrons and holes as independent, so it has no excitons, no local fields and no transitions that need a phonon. These are the optical run's main settings.

```
ENCUT = 600
NBANDS = 193
ISMEAR = -5
SIGMA = 0.03
METAGGA = R2SCAN
LUSE_VDW = True
BPARAM = 11.95
CPARAM = 0.0093
ICHARG = 11
LOPTICS = True
OMEGAMAX = 120
NEDOS = 12001
CSHIFT = 1e-06
```

#### Convergence

On the 5×3×2 mesh VASP's real part begins with the static tensor:

```
  frequency dependent      REAL DIELECTRIC FUNCTION (independent particle, no local field effects) density-density
     E(ev)        X           Y           Z          XY          YZ          ZX
    0.000000    2.960164    2.755060    2.660210    0.000000    0.000000    0.127581
```

On the 7×4×3 mesh VASP's real part begins with the static tensor:

```
  frequency dependent      REAL DIELECTRIC FUNCTION (independent particle, no local field effects) density-density
     E(ev)        X           Y           Z          XY          YZ          ZX
    0.000000    2.963775    2.762207    2.674801    0.000000    0.000000    0.129072
```

| Mesh | Distinct points | Bands | Complete to (eV) | Least direct gap (eV) | ε₁(0) along x | Along y | Along z | Mean |
| --- | --- | --- | --- | --- | --- | --- | --- | --- |
| 5×3×2 | 16 | 200 | 25.9 | 2.459 | 2.960 | 2.755 | 2.660 | 2.792 |
| 7×4×3 | 43 | 208 | 27.34 | 2.469 | 2.964 | 2.762 | 2.675 | 2.800 |

A run is complete up to its top band's lowest level, measured from the valence top. VASP rounds the number of bands up to suit its processors, so two meshes can have unlike numbers. The finer mesh is the one used from here on. As a check, the static limit was also summed directly from the dipoles at the mesh's points, as ε = 1 + (8π e²/V) Σ w r²/ΔE, where r² is the squared dipole as a mean over x, y and z, with e² = 14.400 eV Å, V = 326.26 Å³ and w each point's weight with its spins. That gives 2.799, against 2.800 from VASP. Up to 23 eV, where both runs are complete, this sum is 2.674 on the coarser mesh and 2.674 on the finer. The table shows how this sum and the oscillator strengths build up with the transitions' energy.

| Up to (eV) | ε₁(0) so far | Electrons' worth of strength |
| --- | --- | --- |
| 3 | 1.055 | 0.09 |
| 4 | 1.105 | 0.25 |
| 5 | 1.150 | 0.45 |
| 6 | 1.252 | 1.16 |
| 7 | 1.495 | 3.49 |
| 8 | 1.524 | 3.89 |
| 9 | 1.589 | 5.03 |
| 10 | 1.698 | 7.37 |
| 12 | 1.986 | 15.58 |
| 14 | 2.162 | 22.50 |
| 16 | 2.256 | 27.41 |
| 18 | 2.376 | 35.91 |
| 20 | 2.544 | 50.26 |
| 22 | 2.638 | 59.96 |
| 24 | 2.703 | 68.01 |
| 26 | 2.743 | 73.98 |
| 28 | 2.771 | 78.74 |
| 30 | 2.785 | 81.47 |
| all | 2.799 | 87.39 |

A complete set of bands would give about the cell's 176 electrons, so 89 are missing, all in transitions above 27.34 eV. One electron's strength at the energy ΔE adds (4π e² ħ²/mV)/ΔE² = 4.23 eV²/ΔE² to the static permittivity. So the permittivity here is too low, by at most 89 × 4.23/27.34² = 0.50, and by less as far as those transitions lie higher.

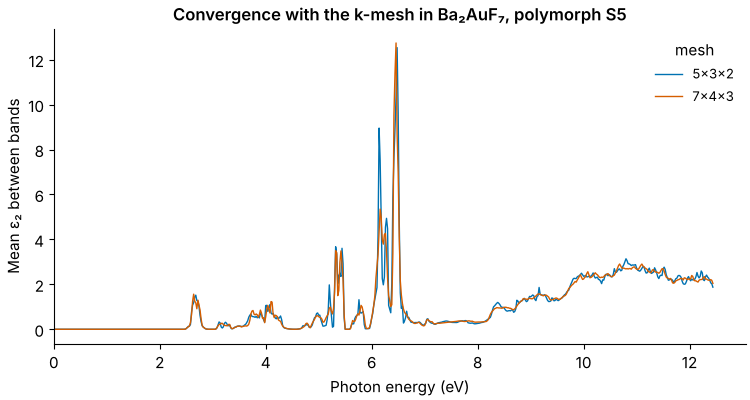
The mean ε₂ of transitions between bands on each k-mesh, as calculated, with no shift and no further smoothing.

#### The gap

The band edges were sought on the finer mesh and in a further run at the held density, at Γ and at the band edges' own points. These are VASP's levels in eV round the gap, where the edges and the least direct gap lie.

```
 k-point     2 :       0.0000    0.0000   -0.5000
  band No.  band energies     occupation
     87       0.7185      2.00000
     88       0.7227      2.00000
     89       3.1821      0.00000
     90       3.2334      0.00000
 k-point     3 :       0.3333    0.0000    0.3333
  band No.  band energies     occupation
     87       0.5992      2.00000
     88       0.6173      2.00000
     89       3.1627      0.00000
     90       3.2083      0.00000
```

So r²SCAN+rVV10 has the valence top at (0, 0, -0.5) and the conduction bottom at (0.333, 0, 0.333), and its gap is 3.1627 − 0.7227 = 2.440 eV. The least direct gap is 2.459 eV, at (0, 0, -0.5).

A semilocal functional tends to make gaps too narrow, so the levels were calculated again in the hybrid HSE06. A gap needs fewer k-points than a spectrum does. It was run at 500 eV on a 4×3×2 mesh, with the band edges' own points added at no weight where the mesh lacks them. r²SCAN was run first with the same settings and no rVV10, to give the starting orbitals and a gap to compare with.

```
 k-point     8 :       0.0000    0.0000    0.5000
  band No.  band energies     occupation
     87       0.7348      2.00000
     88       0.7380      2.00000
     89       3.1938      0.00000
     90       3.2448      0.00000
 k-point    13 :       0.3333    0.0000    0.3333
  band No.  band energies     occupation
     87       0.6172      2.00000
     88       0.6351      2.00000
     89       3.1750      0.00000
     90       3.2198      0.00000
```

Its gap is 3.1750 − 0.7380 = 2.437 eV, and its least direct gap among these few points 2.456 eV. The hybrid then took these settings and cycles.

```
ENCUT = 500
NBANDS = 96
GGA = PE
LHFCALC = True
HFSCREEN = 0.20787
PRECFOCK = Fast
```

```
       N       E                     dE             d eps       ncg     rms          rms(c)
DAV:   1    -0.120076471573E+03   -0.12008E+03   -0.40698E+00  3898   0.148E+01    0.955E+00
DAV:   2    -0.120124408224E+03   -0.47937E-01   -0.27182E-01  4602   0.487E+00    0.857E+00
DAV:   3    -0.120123553495E+03    0.85473E-03   -0.23361E-02  4238   0.152E+00    0.683E+00
DAV:   4    -0.120122270889E+03    0.12826E-02   -0.10109E-03  1726   0.674E-01    0.548E+00
DAV:   5    -0.120121812700E+03    0.45819E-03   -0.29351E-03  2456   0.415E-01    0.410E+00
DAV:   6    -0.120121573706E+03    0.23899E-03   -0.92807E-04  1630   0.344E-01    0.304E+00
DAV:   7    -0.120121420844E+03    0.15286E-03   -0.52355E-04  1486   0.289E-01
   1 F= -.12012142E+03 E0= -.12012142E+03  d E =-.106718E-27
```

These are its levels at every point that was run.

```
 k-point     1 :       0.0000    0.0000    0.0000
  band No.  band energies     occupation
     87      -0.2612      2.00000
     88      -0.2570      2.00000
     89       3.7792      0.00000
     90       3.7894      0.00000
 k-point     2 :       0.2500    0.0000    0.0000
  band No.  band energies     occupation
     87      -0.3715      2.00000
     88      -0.3313      2.00000
     89       3.7606      0.00000
     90       3.7691      0.00000
 k-point     3 :       0.5000    0.0000    0.0000
  band No.  band energies     occupation
     87      -0.4127      2.00000
     88      -0.4028      2.00000
     89       3.7670      0.00000
     90       3.7672      0.00000
 k-point     4 :       0.0000    0.3333    0.0000
  band No.  band energies     occupation
     87      -0.4185      2.00000
     88      -0.3124      2.00000
     89       3.7682      0.00000
     90       3.7760      0.00000
 k-point     5 :       0.2500    0.3333    0.0000
  band No.  band energies     occupation
     87      -0.4000      2.00000
     88      -0.3817      2.00000
     89       3.7579      0.00000
     90       3.7743      0.00000
 k-point     6 :       0.5000    0.3333    0.0000
  band No.  band energies     occupation
     87      -0.4095      2.00000
     88      -0.3891      2.00000
     89       3.7641      0.00000
     90       3.7912      0.00000
 k-point     7 :      -0.2500    0.3333    0.0000
  band No.  band energies     occupation
     87      -0.3955      2.00000
     88      -0.3851      2.00000
     89       3.7531      0.00000
     90       3.7800      0.00000
 k-point     8 :       0.0000    0.0000    0.5000
  band No.  band energies     occupation
     87      -0.2502      2.00000
     88      -0.2463      2.00000
     89       3.7619      0.00000
     90       3.8027      0.00000
 k-point     9 :       0.2500    0.0000    0.5000
  band No.  band energies     occupation
     87      -0.3714      2.00000
     88      -0.3258      2.00000
     89       3.7469      0.00000
     90       3.7784      0.00000
 k-point    10 :       0.0000    0.3333    0.5000
  band No.  band energies     occupation
     87      -0.4035      2.00000
     88      -0.3049      2.00000
     89       3.7643      0.00000
     90       3.7779      0.00000
 k-point    11 :       0.2500    0.3333    0.5000
  band No.  band energies     occupation
     87      -0.4011      2.00000
     88      -0.3877      2.00000
     89       3.7575      0.00000
     90       3.7727      0.00000
 k-point    12 :      -0.2500    0.3333    0.5000
  band No.  band energies     occupation
     87      -0.4036      2.00000
     88      -0.3839      2.00000
     89       3.7497      0.00000
     90       3.7798      0.00000
 k-point    13 :       0.3333    0.0000    0.3333
  band No.  band energies     occupation
     87      -0.3762      2.00000
     88      -0.3583      2.00000
     89       3.7408      0.00000
     90       3.7828      0.00000
```

The valence top lies at (0, 0, 0.5) and the conduction bottom at (0.333, 0, 0.333), so the gap is 3.7408 − (-0.2463) = 3.987 eV. Among these points the least direct gap is 4.008 eV, at (0, 0, 0.5). At the same settings the hybrid thus changes the gap by +1.550 eV. Those settings, with no rVV10, a lower cutoff and fewer points, take the gap from r²SCAN+rVV10's 2.440 to 2.437 eV, which no error bar here covers. Against the gap of the spectrum's own bands, HSE06's lies 3.9871 − 2.4400 = 1.5471 eV higher. Moving all their empty levels up by that puts their least direct gap at 2.459 + 1.547 = 4.01 eV.

For an error bar both were run again on a 3×2×2 mesh. First r²SCAN, then HSE06:

```
 k-point     5 :       0.0000    0.0000    0.5000
  band No.  band energies     occupation
     87       0.7349      2.00000
     88       0.7382      2.00000
     89       3.1937      0.00000
     90       3.2447      0.00000
 k-point     9 :       0.3333    0.0000    0.3333
  band No.  band energies     occupation
     87       0.6174      2.00000
     88       0.6352      2.00000
     89       3.1749      0.00000
     90       3.2197      0.00000
```

```
 k-point     5 :       0.0000    0.0000    0.5000
  band No.  band energies     occupation
     87      -0.2531      2.00000
     88      -0.2493      2.00000
     89       3.7629      0.00000
     90       3.8036      0.00000
 k-point     9 :       0.3333    0.0000    0.3333
  band No.  band energies     occupation
     87      -0.3794      2.00000
     88      -0.3613      2.00000
     89       3.7419      0.00000
     90       3.7838      0.00000
```

Here the gaps are 3.1749 − 0.7382 = 2.437 eV and 3.7419 − (-0.2493) = 3.991 eV, so the hybrid's change is +1.554 eV. HSE06's gaps on the two meshes differ by |3.9871 − 3.9912| = 0.0041 eV.

Heavy atoms' orbitals make up part of the band edges, so r²SCAN was also run with spinors and spin–orbit coupling, self-consistently on a 3×2×2 mesh with the band edges' own points added. Without the coupling it gave edges that are already printed above. These are the edges with it, where each level holds one electron.

```
 k-point     5 :       0.0000    0.0000    0.5000
  band No.  band energies     occupation
    173       0.7015      1.00000
    174       0.7015      1.00000
    175       0.8054      1.00000
    176       0.8054      1.00000
    177       3.2316      0.00000
    178       3.2316      0.00000
    179       3.2899      0.00000
    180       3.2899      0.00000
 k-point     9 :       0.3333    0.0000    0.3333
  band No.  band energies     occupation
    173       0.6309      1.00000
    174       0.6309      1.00000
    175       0.6550      1.00000
    176       0.6550      1.00000
    177       3.2156      0.00000
    178       3.2156      0.00000
    179       3.2610      0.00000
    180       3.2610      0.00000
```

The gap goes from 3.1749 − 0.7382 = 2.437 eV to 3.2156 − 0.8054 = 2.410 eV, a change of -0.026 eV. Added to HSE06's gap, that gives 3.96 eV. The spectrum below leaves the coupling out.

#### Which transitions are allowed

A transition's oscillator strength along an axis is f = ΔE |r|² / (ħ²/2m), with r the dipole between its two states, read from VASP's file WAVEDER. It is added up over degenerate levels, for one spin. ħ²/2m is 3.810 eV Å². Here and below, physical constants are CODATA's. V1 is the highest filled band and C1 the lowest empty one. Here a transition counts as allowed if f reaches 0.05 along some axis, as forbidden if it stays under 0.001, and as weak in between. These are the lowest at the points of the further run, among those from at most the 11 highest filled bands to at most the 7 lowest empty ones, with r²SCAN+rVV10's own energies.

At (0, 0, 0.333):

| ΔE (eV) | From | To | r² along x, y, z (Å²) | f along x | f along y | f along z | Kind |
| --- | --- | --- | --- | --- | --- | --- | --- |
| 2.469 | V1 (F p 95%) | C1 (Au d 56% and F p 41%) | 0.0005, 0.0000, 0.0000 | 0.0003 | 0.0000 | 0.0000 | forbidden |
| 2.474 | V2 (F p 95%) | C1 (Au d 56% and F p 41%) | 0.0000, 0.0000, 0.0000 | 0.0000 | 0.0000 | 0.0000 | forbidden |
| 2.507 | V1 (F p 95%) | C2 (Au d 56% and F p 42%) | 0.0000, 0.0039, 0.0000 | 0.0000 | 0.0026 | 0.0000 | weak |
| 2.511 | V2 (F p 95%) | C2 (Au d 56% and F p 42%) | 0.0003, 0.0000, 0.0051 | 0.0002 | 0.0000 | 0.0034 | weak |
| 2.615 | V3 (F p 98%) | C1 (Au d 56% and F p 41%) | 0.0022, 0.0000, 0.0000 | 0.0015 | 0.0000 | 0.0000 | weak |
| 2.653 | V3 (F p 98%) | C2 (Au d 56% and F p 42%) | 0.0000, 0.0000, 0.0000 | 0.0000 | 0.0000 | 0.0000 | forbidden |
| 2.670 | V4 (F p 98%) | C1 (Au d 56% and F p 41%) | 0.0890, 0.0000, 0.0276 | 0.0623 | 0.0000 | 0.0194 | allowed |
| 2.707 | V4 (F p 98%) | C2 (Au d 56% and F p 42%) | 0.0000, 0.0003, 0.0000 | 0.0000 | 0.0002 | 0.0000 | forbidden |
| 2.800 | V5 (F p 98%) | C1 (Au d 56% and F p 41%) | 0.0000, 0.0018, 0.0000 | 0.0000 | 0.0013 | 0.0000 | weak |
| 2.837 | V5 (F p 98%) | C2 (Au d 56% and F p 42%) | 0.0000, 0.0000, 0.0004 | 0.0000 | 0.0000 | 0.0003 | forbidden |
| 2.880 | V6 (F p 97%) | C1 (Au d 56% and F p 41%) | 0.0000, 0.0012, 0.0000 | 0.0000 | 0.0009 | 0.0000 | forbidden |
| 2.918 | V6 (F p 97%) | C2 (Au d 56% and F p 42%) | 0.0484, 0.0000, 0.0144 | 0.0370 | 0.0000 | 0.0111 | weak |

At (0, 0, -0.5):

| ΔE (eV) | From | To | r² along x, y, z (Å²) | f along x | f along y | f along z | Kind |
| --- | --- | --- | --- | --- | --- | --- | --- |
| 2.459 | V1 (F p 95%) | C1 (Au d 56% and F p 41%) | 0.0000, 0.0000, 0.0000 | 0.0000 | 0.0000 | 0.0000 | forbidden |
| 2.464 | V2 (F p 95%) | C1 (Au d 56% and F p 41%) | 0.0000, 0.0000, 0.0000 | 0.0000 | 0.0000 | 0.0000 | forbidden |
| 2.511 | V1 (F p 95%) | C2 (Au d 56% and F p 42%) | 0.0000, 0.0000, 0.0000 | 0.0000 | 0.0000 | 0.0000 | forbidden |
| 2.515 | V2 (F p 95%) | C2 (Au d 56% and F p 42%) | 0.0000, 0.0000, 0.0000 | 0.0000 | 0.0000 | 0.0000 | forbidden |
| 2.611 | V3 (F p 99%) | C1 (Au d 56% and F p 41%) | 0.0022, 0.0000, 0.0000 | 0.0015 | 0.0000 | 0.0000 | weak |
| 2.659 | V4 (F p 98%) | C1 (Au d 56% and F p 41%) | 0.1228, 0.0000, 0.0373 | 0.0857 | 0.0000 | 0.0261 | allowed |
| 2.662 | V3 (F p 99%) | C2 (Au d 56% and F p 42%) | 0.0000, 0.0000, 0.0000 | 0.0000 | 0.0000 | 0.0000 | forbidden |
| 2.710 | V4 (F p 98%) | C2 (Au d 56% and F p 42%) | 0.0000, 0.0004, 0.0000 | 0.0000 | 0.0003 | 0.0000 | forbidden |
| 2.794 | V5 (F p 99%) | C1 (Au d 56% and F p 41%) | 0.0000, 0.0025, 0.0000 | 0.0000 | 0.0019 | 0.0000 | weak |
| 2.845 | V5 (F p 99%) | C2 (Au d 56% and F p 42%) | 0.0001, 0.0000, 0.0004 | 0.0001 | 0.0000 | 0.0003 | forbidden |
| 2.888 | V6 (F p 96%) | C1 (Au d 56% and F p 41%) | 0.0000, 0.0000, 0.0000 | 0.0000 | 0.0000 | 0.0000 | forbidden |
| 2.939 | V6 (F p 96%) | C2 (Au d 56% and F p 42%) | 0.0000, 0.0000, 0.0000 | 0.0000 | 0.0000 | 0.0000 | forbidden |

At (0.333, 0, 0.333):

| ΔE (eV) | From | To | r² along x, y, z (Å²) | f along x | f along y | f along z | Kind |
| --- | --- | --- | --- | --- | --- | --- | --- |
| 2.545 | V1 (F p 97%) | C1 (Au d 56% and F p 41%) | 0.0042, 0.0000, 0.0005 | 0.0028 | 0.0000 | 0.0003 | weak |
| 2.564 | V2+3 (F p 98%) | C1 (Au d 56% and F p 41%) | 0.0017, 0.0013, 0.0003 | 0.0011 | 0.0009 | 0.0002 | weak |
| 2.591 | V1 (F p 97%) | C2 (Au d 55% and F p 42%) | 0.0000, 0.0000, 0.0000 | 0.0000 | 0.0000 | 0.0000 | forbidden |
| 2.610 | V2+3 (F p 98%) | C2 (Au d 55% and F p 42%) | 0.0023, 0.0000, 0.0003 | 0.0016 | 0.0000 | 0.0002 | weak |
| 2.631 | V4 (F p 96%) | C1 (Au d 56% and F p 41%) | 0.0034, 0.0000, 0.0000 | 0.0024 | 0.0000 | 0.0000 | weak |
| 2.676 | V4 (F p 96%) | C2 (Au d 55% and F p 42%) | 0.0000, 0.0001, 0.0000 | 0.0000 | 0.0001 | 0.0000 | forbidden |
| 2.725 | V5 (F p 99%) | C1 (Au d 56% and F p 41%) | 0.1706, 0.0000, 0.0276 | 0.1221 | 0.0000 | 0.0198 | allowed |
| 2.765 | V6 (F p 98%) | C1 (Au d 56% and F p 41%) | 0.0000, 0.0011, 0.0000 | 0.0000 | 0.0008 | 0.0000 | forbidden |
| 2.771 | V5 (F p 99%) | C2 (Au d 55% and F p 42%) | 0.0000, 0.0000, 0.0000 | 0.0000 | 0.0000 | 0.0000 | forbidden |
| 2.810 | V6 (F p 98%) | C2 (Au d 55% and F p 42%) | 0.0082, 0.0000, 0.0038 | 0.0061 | 0.0000 | 0.0028 | weak |
| 3.115 | V7 (Au d 50% and F p 48%) | C1 (Au d 56% and F p 41%) | 0.0014, 0.0000, 0.0130 | 0.0012 | 0.0000 | 0.0107 | weak |
| 3.161 | V7 (Au d 50% and F p 48%) | C2 (Au d 55% and F p 42%) | 0.0000, 0.0170, 0.0000 | 0.0000 | 0.0141 | 0.0000 | weak |

At Γ:

| ΔE (eV) | From | To | r² along x, y, z (Å²) | f along x | f along y | f along z | Kind |
| --- | --- | --- | --- | --- | --- | --- | --- |
| 2.496 | V1 (F p 96%) | C1 (Au d 56% and F p 41%) | 0.0000, 0.0170, 0.0000 | 0.0000 | 0.0112 | 0.0000 | weak |
| 2.500 | V1 (F p 96%) | C2 (Au d 55% and F p 42%) | 0.0009, 0.0000, 0.0001 | 0.0006 | 0.0000 | 0.0001 | forbidden |
| 2.501 | V2 (F p 96%) | C1 (Au d 56% and F p 41%) | 0.0006, 0.0000, 0.0237 | 0.0004 | 0.0000 | 0.0156 | weak |
| 2.504 | V2 (F p 96%) | C2 (Au d 55% and F p 42%) | 0.0000, 0.0000, 0.0000 | 0.0000 | 0.0000 | 0.0000 | forbidden |
| 2.626 | V3 (F p 98%) | C1 (Au d 56% and F p 41%) | 0.0000, 0.0000, 0.0000 | 0.0000 | 0.0000 | 0.0000 | forbidden |
| 2.629 | V3 (F p 98%) | C2 (Au d 55% and F p 42%) | 0.0000, 0.0000, 0.0000 | 0.0000 | 0.0000 | 0.0000 | forbidden |
| 2.699 | V4 (F p 96%) | C1 (Au d 56% and F p 41%) | 0.0000, 0.0000, 0.0000 | 0.0000 | 0.0000 | 0.0000 | forbidden |
| 2.702 | V4 (F p 96%) | C2 (Au d 55% and F p 42%) | 0.0000, 0.0000, 0.0000 | 0.0000 | 0.0000 | 0.0000 | forbidden |
| 2.813 | V5 (F p 98%) | C1 (Au d 56% and F p 41%) | 0.0000, 0.0000, 0.0000 | 0.0000 | 0.0000 | 0.0000 | forbidden |
| 2.817 | V5 (F p 98%) | C2 (Au d 55% and F p 42%) | 0.0000, 0.0000, 0.0000 | 0.0000 | 0.0000 | 0.0000 | forbidden |
| 2.851 | V6 (F p 98%) | C1 (Au d 56% and F p 41%) | 0.2110, 0.0000, 0.0619 | 0.1579 | 0.0000 | 0.0463 | allowed |
| 2.854 | V6 (F p 98%) | C2 (Au d 55% and F p 42%) | 0.0000, 0.0049, 0.0000 | 0.0000 | 0.0037 | 0.0000 | weak |

The lowest transition, at (0, 0, -0.5), goes from F p 95% to Au d 56% and F p 41%. It is forbidden. The lowest allowed one at the points listed lies 0.200 eV higher, at (0, 0, -0.5).

#### The spectrum

These are rows of VASP's imaginary part, every 0.1 eV and then every 0.5, on the 7×4×3 mesh, from just under the gap, before any shift.

```
  frequency dependent IMAGINARY DIELECTRIC FUNCTION (independent particle, no local field effects) density-density
     E(ev)      X         Y         Z        XY        YZ        ZX
    2.200000    0.000000    0.000000    0.000000    0.000000    0.000000    0.000000
    2.300000    0.000000    0.000000    0.000000    0.000000    0.000000    0.000000
    2.400000    0.000000    0.000000    0.000000    0.000000    0.000000    0.000000
    2.500000    0.014864    0.039364    0.028717   -0.000000   -0.000000   -0.004384
    2.600000    1.301068    0.137066    0.316699    0.000000    0.000000    0.511743
    2.700000    2.032073    0.032494    0.465092    0.000000    0.000000    0.921478
    2.800000    0.354730    0.007681    0.107001    0.000000    0.000000    0.189917
    2.900000    0.010805    0.000094    0.003318    0.000000    0.000000    0.005949
    3.000000    0.000000    0.000000    0.000000    0.000000    0.000000    0.000000
    3.100000    0.065412    0.235092    0.155737   -0.000000   -0.000000   -0.080083
    3.200000    0.085394    0.323226    0.210304   -0.000000   -0.000000   -0.102894
    3.300000    0.219327    0.258310    0.202999   -0.000000   -0.000000   -0.154911
    3.400000    0.084825    0.034856    0.064735    0.000000    0.000000    0.039199
    3.500000    0.200193    0.105651    0.113140    0.000000    0.000000    0.067018
    3.600000    0.134865    0.117346    0.198454    0.000000    0.000000    0.008839
    3.700000    0.288782    0.328320    0.415654   -0.000000   -0.000000   -0.043935
    3.800000    0.407277    0.729070    0.789999   -0.000000   -0.000000   -0.300822
    3.900000    0.902654    1.180322    0.529182   -0.000000   -0.000000    0.075740
    4.000000    1.051249    0.533196    0.320858    0.000000    0.000000    0.126605
    4.100000    2.398440    0.654744    1.247016    0.000000    0.000000    1.151015
    4.200000    0.887373    0.400179    0.434701    0.000000    0.000000    0.397457
    4.300000    0.310437    0.197654    0.161565    0.000000    0.000000    0.131682
    4.400000    0.063749    0.011894    0.016072    0.000000    0.000000    0.022962
    4.500000    0.003629    0.000566    0.001249    0.000000    0.000000    0.001562
    4.600000    0.005019    0.003752    0.000551    0.000000   -0.000000   -0.000909
    4.700000    0.106302    0.114799    0.022126   -0.000000   -0.000000   -0.039845
    4.800000    0.241424    0.237782    0.123735   -0.000000   -0.000000   -0.069634
    4.900000    0.511823    0.466876    0.087353    0.000000   -0.000000   -0.133684
    5.000000    0.952917    0.577292    0.148147    0.000000   -0.000000   -0.156444
    5.100000    0.547355    0.289103    0.155970    0.000000   -0.000000    0.031067
    5.200000    0.635523    1.635738    0.715177   -0.000000   -0.000000   -0.207133
    5.300000    0.582220    3.305197    1.028041   -0.000000   -0.000000   -0.248981
    5.400000    1.077285    4.882729    3.309298   -0.000000   -0.000000   -0.539848
    5.500000    0.000000    0.000000    0.000000    0.000000    0.000000    0.000000
    5.600000    0.005703    0.022544    0.008157   -0.000000   -0.000000   -0.004641
    5.700000    0.290617    0.536426    0.522240   -0.000000   -0.000000   -0.197411
    5.800000    0.889579    0.795808    0.372176   -0.000000   -0.000000   -0.349729
    5.900000    0.015791    0.040729    0.041805   -0.000000   -0.000000   -0.007148
    6.000000    0.689789    0.603471    0.169477    0.000000   -0.000000   -0.223833
    6.100000    3.947845    3.741126    0.763934   -0.000000   -0.000000   -1.184098
    6.200000    5.347106    4.783410    1.519188    0.000000   -0.000000   -0.822898
    6.300000    2.876723    2.556077    1.252501    0.000000   -0.000000    0.036363
    6.400000    4.873399    0.814879    2.510173    0.000000    0.000000    2.960894
    6.500000   13.355660    2.205326    5.788451    0.000000    0.000000    7.629199
    6.600000    0.967246    0.837287    0.906217    0.000000    0.000000    0.611217
    6.700000    0.349306    0.496913    0.458571   -0.000000    0.000000    0.202483
    6.800000    0.189249    0.313259    0.276655   -0.000000    0.000000    0.057255
    6.900000    0.275513    0.377268    0.253103   -0.000000   -0.000000   -0.025542
    7.000000    0.119916    0.219672    0.138888   -0.000000   -0.000000    0.012960
    7.100000    0.256727    0.530495    0.263666   -0.000000   -0.000000   -0.048199
    7.200000    0.240543    0.176943    0.311623    0.000000    0.000000   -0.006374
    7.300000    0.247524    0.185300    0.380838    0.000000    0.000000   -0.014407
    7.400000    0.250804    0.212285    0.440842    0.000000    0.000000   -0.033750
    7.500000    0.267815    0.236974    0.468189    0.000000    0.000000   -0.037587
    7.600000    0.276933    0.288779    0.489374   -0.000000    0.000000   -0.035655
    7.700000    0.281305    0.331394    0.487818   -0.000000    0.000000   -0.035846
    7.800000    0.286422    0.277747    0.503969   -0.000000   -0.000000   -0.073354
    7.900000    0.290909    0.344641    0.449915   -0.000000   -0.000000   -0.050156
    8.000000    0.245005    0.300212    0.420716   -0.000000    0.000000   -0.035001
    8.100000    0.250281    0.296966    0.447166   -0.000000    0.000000   -0.043192
    8.200000    0.296533    0.381216    0.587065   -0.000000   -0.000000   -0.074654
    8.300000    0.469151    1.035083    1.099528   -0.000000   -0.000000   -0.151791
    8.400000    0.679942    1.045313    1.115578   -0.000000    0.000000    0.086671
    8.500000    0.715272    1.078306    1.136606   -0.000000   -0.000000   -0.041128
    8.600000    0.779966    0.942799    1.064555   -0.000000   -0.000000   -0.042303
    8.700000    0.854177    0.957853    0.900799   -0.000000   -0.000000   -0.086712
    8.800000    0.893810    1.476290    1.280878   -0.000000   -0.000000   -0.199964
    8.900000    1.057230    1.510526    1.459269   -0.000000   -0.000000   -0.209895
    9.000000    0.977018    1.569723    1.533237   -0.000000   -0.000000   -0.246033
    9.100000    0.982370    1.842505    1.623060   -0.000000   -0.000000   -0.167609
    9.200000    1.176806    1.901575    1.540372   -0.000000   -0.000000   -0.136559
    9.300000    1.096251    1.776745    1.662057   -0.000000   -0.000000   -0.070774
    9.400000    0.970967    1.592478    1.363022   -0.000000   -0.000000    0.018418
    9.500000    1.113684    1.690608    1.336361   -0.000000   -0.000000    0.039577
    9.600000    1.340557    1.630231    1.306398   -0.000000   -0.000000   -0.020753
    9.700000    1.801576    1.906070    1.435862   -0.000000   -0.000000   -0.124022
    9.800000    2.089261    2.115836    1.815254   -0.000000   -0.000000   -0.194729
    9.900000    2.345138    2.391825    2.044380   -0.000000   -0.000000   -0.127156
   10.000000    2.040355    2.510197    2.142400   -0.000000   -0.000000   -0.181998
   10.100000    2.280014    2.640353    2.383583   -0.000000   -0.000000   -0.099421
   10.200000    2.231223    2.662799    2.467414   -0.000000   -0.000000   -0.098101
   10.300000    2.049116    2.356860    2.503131   -0.000000   -0.000000   -0.282505
   10.400000    2.287345    2.603073    2.322611   -0.000000   -0.000000   -0.315779
   10.500000    2.511029    2.311976    2.298802    0.000000   -0.000000   -0.207640
   10.600000    2.589617    2.589955    2.339385   -0.000000   -0.000000   -0.186972
   10.700000    2.915177    2.838351    2.734369    0.000000    0.000000    0.032154
   10.800000    2.805744    2.594126    2.627211    0.000000    0.000000    0.064764
   10.900000    2.721471    2.508783    2.770381    0.000000    0.000000    0.140475
   11.000000    2.923535    2.408881    2.764026    0.000000    0.000000    0.008945
   11.100000    3.202499    2.660007    2.878483    0.000000    0.000000   -0.012509
   11.200000    2.697672    2.595888    2.715606    0.000000    0.000000    0.028622
   11.300000    2.852638    2.656600    2.466859    0.000000    0.000000    0.160613
   11.400000    2.914570    2.345438    2.366575    0.000000    0.000000    0.170935
   11.500000    3.388451    2.432572    2.303055    0.000000    0.000000    0.483205
   11.600000    2.369907    2.151114    2.239291    0.000000    0.000000   -0.014732
   11.700000    1.973357    2.018817    2.155636   -0.000000   -0.000000   -0.089064
   11.800000    2.078054    2.428365    2.105815   -0.000000   -0.000000   -0.159004
   11.900000    1.852847    2.707190    2.372664   -0.000000   -0.000000   -0.141625
   12.000000    1.887847    2.520937    2.193740   -0.000000   -0.000000   -0.024479
   12.100000    1.913898    2.366914    2.184122   -0.000000   -0.000000   -0.118918
   12.200000    1.888394    2.631778    2.122717   -0.000000   -0.000000   -0.188596
   12.300000    1.710379    2.619455    2.300826   -0.000000   -0.000000   -0.193211
   12.400000    1.782012    2.302181    2.547251   -0.000000   -0.000000   -0.247832
   12.500000    1.621608    1.976751    2.136188   -0.000000    0.000000   -0.018254
   13.000000    1.807236    1.808190    2.274958   -0.000000    0.000000   -0.030693
   13.500000    1.273394    1.579921    1.315925   -0.000000   -0.000000   -0.090450
   14.000000    1.098820    1.321276    1.269742   -0.000000   -0.000000    0.015410
   14.500000    1.414578    1.156759    1.286862    0.000000    0.000000    0.153845
   15.000000    1.172391    1.256497    1.291873   -0.000000    0.000000    0.018554
   15.500000    0.826583    0.889369    0.919873   -0.000000    0.000000    0.006310
   16.000000    0.770949    0.888118    0.922530   -0.000000    0.000000    0.004222
   16.500000    0.915694    0.820757    0.758761    0.000000   -0.000000   -0.016472
   17.000000    1.677497    1.066878    0.982477    0.000000    0.000000    0.231919
   17.500000    3.298598    2.045297    2.778673    0.000000   -0.000000   -0.273932
   18.000000    2.592583    2.250567    1.955266    0.000000   -0.000000    0.007406
   18.500000    2.710268    2.230822    2.160924    0.000000    0.000000    0.023504
   19.000000    2.347696    2.193633    2.049195    0.000000   -0.000000   -0.124924
   19.500000    2.525679    3.132410    3.059970   -0.000000   -0.000000   -0.536148
   20.000000    2.114866    2.291110    2.505541   -0.000000    0.000000    0.115804
   20.500000    1.691525    2.236263    2.731546   -0.000000   -0.000000   -0.243017
   21.000000    1.137771    1.276789    1.208123   -0.000000   -0.000000   -0.030035
   21.500000    1.170872    1.304407    1.439286   -0.000000   -0.000000   -0.048624
   22.000000    1.096548    1.375580    1.409539   -0.000000   -0.000000   -0.078113
   22.500000    1.132702    1.249974    1.156110   -0.000000   -0.000000   -0.014725
   23.000000    0.989064    1.180104    1.137290   -0.000000   -0.000000   -0.035299
```

Every transition under 30 eV was moved up by the 1.547 eV that brings the gap to HSE06's, with its dipole kept, and ε₁ was found again. That takes the mean static permittivity from 2.80 to 2.55, with principal values from 2.42 to 2.70.

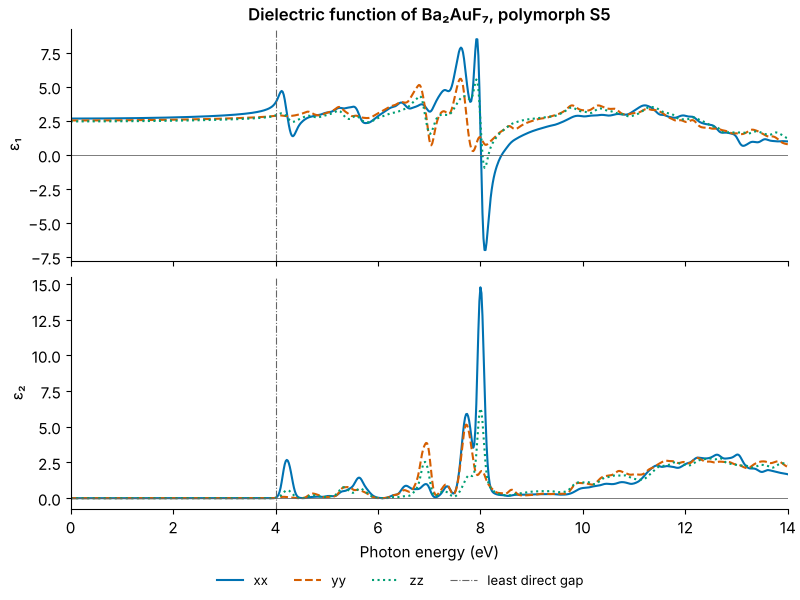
The real (top) and imaginary (bottom) diagonal parts of the dielectric tensor from independent transitions in r²SCAN+rVV10, moved up by 1.55 eV to HSE06's gap, smoothed by 0.05 eV.

The table gives the tensor that results, in the axes above, each value as a mean over 0.02 eV. The complex index is n + ik = √ε, the absorption coefficient is α = 4πk/λ, and the reflectance face on is |(√ε − 1)/(√ε + 1)|². In the table n, k and α are those of the mean of the tensor's diagonal, and R is the mean over its three principal polarisations.

| Energy (eV) | ε₁ xx | ε₁ yy | ε₁ zz | ε₁ xz | ε₂ xx | ε₂ yy | ε₂ zz | ε₂ xz | n | k | α (1/µm) | R (%) |
| --- | --- | --- | --- | --- | --- | --- | --- | --- | --- | --- | --- | --- |
| 0.0 | 2.67 | 2.53 | 2.46 | 0.09 | 0.00 | 0.00 | 0.00 | 0.00 | 1.597 | 0.000 | 0.00 | 5.3 |
| 0.5 | 2.67 | 2.53 | 2.46 | 0.09 | 0.00 | 0.00 | 0.00 | 0.00 | 1.599 | 0.000 | 0.00 | 5.3 |
| 1.0 | 2.69 | 2.54 | 2.47 | 0.10 | 0.00 | 0.00 | 0.00 | 0.00 | 1.602 | 0.000 | 0.00 | 5.4 |
| 1.5 | 2.71 | 2.56 | 2.49 | 0.10 | 0.00 | 0.00 | 0.00 | 0.00 | 1.608 | 0.000 | 0.00 | 5.4 |
| 2.0 | 2.75 | 2.58 | 2.51 | 0.11 | 0.00 | 0.00 | 0.00 | 0.00 | 1.617 | 0.000 | 0.00 | 5.6 |
| 2.5 | 2.81 | 2.62 | 2.54 | 0.12 | 0.00 | 0.00 | 0.00 | 0.00 | 1.630 | 0.000 | 0.00 | 5.7 |
| 3.0 | 2.90 | 2.67 | 2.59 | 0.14 | 0.00 | 0.00 | 0.00 | 0.00 | 1.649 | 0.000 | 0.00 | 6.0 |
| 3.1 | 2.92 | 2.68 | 2.60 | 0.14 | 0.00 | 0.00 | 0.00 | 0.00 | 1.654 | 0.000 | 0.00 | 6.1 |
| 3.2 | 2.95 | 2.69 | 2.62 | 0.15 | 0.00 | 0.00 | 0.00 | 0.00 | 1.659 | 0.000 | 0.00 | 6.1 |
| 3.3 | 2.98 | 2.71 | 2.63 | 0.16 | 0.00 | 0.00 | 0.00 | 0.00 | 1.665 | 0.000 | 0.00 | 6.2 |
| 3.4 | 3.02 | 2.72 | 2.65 | 0.17 | 0.00 | 0.00 | 0.00 | 0.00 | 1.672 | 0.000 | 0.00 | 6.3 |
| 3.5 | 3.06 | 2.74 | 2.67 | 0.18 | 0.00 | 0.00 | 0.00 | 0.00 | 1.680 | 0.000 | 0.00 | 6.4 |
| 3.6 | 3.12 | 2.75 | 2.69 | 0.20 | 0.00 | 0.00 | 0.00 | 0.00 | 1.689 | 0.000 | 0.00 | 6.6 |
| 3.7 | 3.19 | 2.77 | 2.71 | 0.22 | 0.00 | 0.00 | 0.00 | 0.00 | 1.701 | 0.000 | 0.00 | 6.7 |
| 3.8 | 3.29 | 2.80 | 2.75 | 0.26 | 0.00 | 0.00 | 0.00 | 0.00 | 1.716 | 0.000 | 0.00 | 6.9 |
| 3.9 | 3.45 | 2.83 | 2.80 | 0.31 | 0.00 | 0.00 | 0.00 | 0.00 | 1.739 | 0.000 | 0.00 | 7.2 |
| 4.0 | 3.75 | 2.88 | 2.88 | 0.42 | 0.00 | 0.00 | 0.00 | 0.00 | 1.781 | 0.000 | 0.00 | 7.8 |
| 4.1 | 4.70 | 2.90 | 3.05 | 0.78 | 0.25 | 0.06 | 0.10 | 0.05 | 1.885 | 0.036 | 1.48 | 9.2 |
| 4.2 | 3.23 | 2.82 | 2.91 | 0.39 | 3.34 | 0.09 | 0.65 | 1.37 | 1.770 | 0.384 | 16.36 | 10.7 |
| 4.3 | 0.95 | 2.86 | 2.41 | -0.70 | 2.20 | 0.08 | 0.54 | 0.99 | 1.475 | 0.318 | 13.86 | 10.1 |
| 4.4 | 1.82 | 2.92 | 2.52 | -0.45 | 0.09 | 0.00 | 0.03 | 0.05 | 1.555 | 0.013 | 0.58 | 4.8 |
| 4.5 | 2.40 | 3.00 | 2.70 | -0.22 | 0.00 | 0.00 | 0.00 | 0.00 | 1.643 | 0.000 | 0.00 | 5.9 |
| 4.6 | 2.69 | 3.19 | 2.87 | -0.17 | 0.00 | 0.01 | 0.01 | 0.00 | 1.707 | 0.002 | 0.12 | 6.8 |
| 4.7 | 2.82 | 3.12 | 2.84 | -0.07 | 0.10 | 0.38 | 0.26 | -0.13 | 1.712 | 0.073 | 3.46 | 7.0 |
| 4.8 | 2.92 | 2.93 | 2.75 | 0.03 | 0.08 | 0.26 | 0.15 | -0.07 | 1.695 | 0.048 | 2.33 | 6.7 |
| 4.9 | 2.94 | 2.86 | 2.76 | 0.14 | 0.03 | 0.05 | 0.06 | -0.02 | 1.690 | 0.014 | 0.69 | 6.6 |
| 5.0 | 3.13 | 3.11 | 2.94 | 0.08 | 0.16 | 0.09 | 0.11 | 0.08 | 1.749 | 0.034 | 1.74 | 7.4 |
| 5.1 | 3.15 | 3.21 | 3.04 | 0.00 | 0.10 | 0.10 | 0.14 | 0.02 | 1.771 | 0.032 | 1.68 | 7.8 |
| 5.2 | 3.40 | 3.45 | 3.23 | -0.01 | 0.15 | 0.11 | 0.21 | -0.02 | 1.833 | 0.043 | 2.24 | 8.7 |
| 5.3 | 3.34 | 3.39 | 3.02 | 0.03 | 0.60 | 0.92 | 0.95 | -0.36 | 1.817 | 0.227 | 12.20 | 9.1 |
| 5.4 | 3.48 | 3.11 | 2.60 | 0.42 | 0.49 | 0.59 | 0.63 | -0.03 | 1.759 | 0.162 | 8.87 | 7.9 |
| 5.5 | 3.42 | 2.64 | 2.67 | 0.36 | 0.73 | 0.54 | 0.25 | 0.05 | 1.712 | 0.148 | 8.23 | 7.1 |
| 5.6 | 3.09 | 2.86 | 2.82 | 0.41 | 1.49 | 0.72 | 0.62 | 0.38 | 1.731 | 0.272 | 15.44 | 8.1 |
| 5.7 | 2.14 | 2.74 | 2.40 | -0.10 | 0.79 | 0.42 | 0.52 | 0.35 | 1.569 | 0.184 | 10.62 | 5.7 |
| 5.8 | 2.32 | 2.70 | 2.37 | -0.18 | 0.56 | 0.28 | 0.33 | 0.24 | 1.575 | 0.124 | 7.27 | 5.4 |
| 5.9 | 2.55 | 2.82 | 2.51 | -0.16 | 0.14 | 0.03 | 0.04 | 0.06 | 1.621 | 0.023 | 1.38 | 5.6 |
| 6.0 | 2.85 | 3.06 | 2.71 | -0.08 | 0.02 | 0.00 | 0.01 | 0.01 | 1.695 | 0.003 | 0.18 | 6.6 |
| 6.1 | 3.10 | 3.25 | 2.85 | -0.04 | 0.00 | 0.00 | 0.00 | 0.00 | 1.751 | 0.000 | 0.00 | 7.4 |
| 6.2 | 3.37 | 3.48 | 2.98 | -0.05 | 0.03 | 0.04 | 0.00 | -0.01 | 1.810 | 0.007 | 0.46 | 8.3 |
| 6.3 | 3.56 | 3.66 | 3.13 | -0.03 | 0.30 | 0.26 | 0.11 | -0.08 | 1.859 | 0.061 | 3.89 | 9.1 |
| 6.4 | 3.81 | 3.90 | 3.19 | -0.04 | 0.17 | 0.20 | 0.04 | -0.05 | 1.906 | 0.036 | 2.32 | 9.7 |
| 6.5 | 3.84 | 3.86 | 3.34 | 0.05 | 0.90 | 0.67 | 0.17 | -0.19 | 1.924 | 0.150 | 9.89 | 10.3 |
| 6.6 | 3.28 | 3.84 | 3.51 | 0.17 | 0.88 | 0.41 | 0.12 | -0.06 | 1.886 | 0.125 | 8.39 | 9.7 |
| 6.7 | 3.52 | 4.72 | 3.95 | -0.05 | 0.65 | 0.68 | 0.40 | -0.03 | 2.020 | 0.142 | 9.67 | 11.6 |
| 6.8 | 3.51 | 5.19 | 4.12 | 0.03 | 0.50 | 1.01 | 0.66 | -0.23 | 2.075 | 0.174 | 12.02 | 12.4 |
| 6.9 | 3.44 | 2.61 | 2.55 | 0.56 | 0.88 | 2.81 | 2.83 | -0.42 | 1.798 | 0.605 | 42.29 | 13.4 |
| 7.0 | 2.71 | -0.15 | 0.64 | 0.66 | 0.94 | 4.79 | 1.66 | -0.71 | 1.369 | 0.900 | 63.85 | 17.7 |
| 7.1 | 3.70 | 1.80 | 2.38 | 0.45 | 0.00 | 0.00 | 0.00 | 0.00 | 1.621 | 0.000 | 0.00 | 5.5 |
| 7.2 | 4.35 | 2.94 | 2.93 | 0.37 | 0.20 | 0.43 | 0.45 | -0.20 | 1.848 | 0.097 | 7.11 | 8.9 |
| 7.3 | 4.97 | 3.21 | 2.91 | 0.43 | 0.61 | 0.91 | 0.43 | -0.31 | 1.930 | 0.169 | 12.48 | 10.3 |
| 7.4 | 4.39 | 2.60 | 2.82 | 0.76 | 0.99 | 0.63 | 0.23 | -0.31 | 1.817 | 0.170 | 12.72 | 8.6 |
| 7.5 | 6.01 | 4.23 | 3.51 | 0.57 | 0.09 | 0.07 | 0.05 | -0.02 | 2.141 | 0.016 | 1.21 | 12.9 |
| 7.6 | 8.25 | 5.95 | 4.13 | 0.44 | 1.86 | 1.74 | 0.43 | -0.58 | 2.487 | 0.270 | 20.78 | 18.2 |
| 7.7 | 6.77 | 4.54 | 4.43 | 1.88 | 7.43 | 6.22 | 1.33 | -1.56 | 2.499 | 0.999 | 77.94 | 24.8 |
| 7.8 | 3.50 | 0.62 | 3.95 | 3.04 | 6.15 | 4.66 | 1.94 | 0.28 | 1.964 | 1.081 | 85.49 | 23.8 |
| 7.9 | 7.20 | 0.29 | 5.10 | 5.27 | 0.71 | 1.57 | 1.04 | 0.05 | 2.066 | 0.268 | 21.44 | 16.3 |
| 8.0 | 1.18 | 1.61 | 2.36 | 0.21 | 24.18 | 2.25 | 10.35 | 15.12 | 2.655 | 2.309 | 187.22 | 25.5 |
| 8.1 | -7.91 | 0.33 | -1.05 | -4.90 | 3.00 | 1.16 | 1.11 | 1.10 | 0.497 | 1.767 | 145.07 | 32.5 |
| 8.2 | -2.69 | 0.98 | 0.68 | -2.32 | 0.45 | 0.81 | 0.71 | 0.30 | 0.445 | 0.736 | 61.16 | 30.7 |
| 8.3 | -0.97 | 1.37 | 1.26 | -1.59 | 0.30 | 0.41 | 0.37 | 0.15 | 0.779 | 0.232 | 19.48 | 28.2 |
| 8.4 | -0.03 | 1.77 | 1.69 | -1.19 | 0.21 | 0.37 | 0.26 | 0.01 | 1.077 | 0.130 | 11.08 | 25.9 |
| 8.5 | 0.44 | 1.94 | 1.96 | -0.91 | 0.15 | 0.23 | 0.17 | 0.02 | 1.205 | 0.075 | 6.44 | 12.9 |
| 8.6 | 0.97 | 2.07 | 2.27 | -0.79 | 0.18 | 0.87 | 0.23 | -0.03 | 1.340 | 0.161 | 14.00 | 4.2 |
| 8.7 | 1.18 | 1.82 | 2.40 | -0.62 | 0.24 | 0.33 | 0.32 | -0.03 | 1.346 | 0.111 | 9.75 | 3.0 |
| 8.8 | 1.39 | 2.17 | 2.52 | -0.57 | 0.25 | 0.19 | 0.36 | -0.01 | 1.428 | 0.094 | 8.42 | 3.5 |
| 8.9 | 1.57 | 2.35 | 2.60 | -0.52 | 0.25 | 0.20 | 0.41 | -0.03 | 1.478 | 0.097 | 8.75 | 4.0 |
| 9.0 | 1.73 | 2.48 | 2.64 | -0.47 | 0.26 | 0.23 | 0.46 | -0.04 | 1.515 | 0.104 | 9.47 | 4.4 |
| 9.1 | 1.85 | 2.61 | 2.69 | -0.42 | 0.27 | 0.26 | 0.47 | -0.04 | 1.547 | 0.108 | 9.97 | 4.8 |
| 9.2 | 1.97 | 2.68 | 2.72 | -0.39 | 0.28 | 0.32 | 0.51 | -0.04 | 1.572 | 0.118 | 11.00 | 5.2 |
| 9.3 | 2.08 | 2.72 | 2.79 | -0.39 | 0.27 | 0.30 | 0.47 | -0.04 | 1.594 | 0.108 | 10.23 | 5.4 |
| 9.4 | 2.16 | 2.86 | 2.79 | -0.31 | 0.30 | 0.29 | 0.51 | -0.08 | 1.619 | 0.113 | 10.79 | 5.8 |
| 9.5 | 2.26 | 2.96 | 2.92 | -0.30 | 0.25 | 0.30 | 0.41 | -0.03 | 1.650 | 0.096 | 9.26 | 6.1 |
| 9.6 | 2.42 | 3.12 | 3.09 | -0.31 | 0.24 | 0.30 | 0.43 | -0.04 | 1.698 | 0.095 | 9.24 | 6.8 |
| 9.7 | 2.60 | 3.39 | 3.33 | -0.32 | 0.26 | 0.30 | 0.46 | -0.04 | 1.765 | 0.097 | 9.49 | 7.7 |
| 9.8 | 2.80 | 3.72 | 3.53 | -0.28 | 0.38 | 0.87 | 0.92 | -0.15 | 1.841 | 0.196 | 19.44 | 9.2 |
| 9.9 | 2.91 | 3.37 | 3.25 | -0.10 | 0.61 | 1.12 | 1.12 | -0.02 | 1.801 | 0.264 | 26.51 | 9.0 |
| 10.0 | 2.82 | 3.29 | 3.17 | -0.31 | 0.74 | 1.03 | 1.05 | 0.09 | 1.778 | 0.264 | 26.73 | 8.7 |
| 10.1 | 2.86 | 3.22 | 3.10 | -0.29 | 0.71 | 1.01 | 1.18 | -0.08 | 1.770 | 0.272 | 27.86 | 8.6 |
| 10.2 | 2.87 | 3.40 | 3.08 | -0.32 | 0.83 | 0.91 | 0.92 | -0.03 | 1.783 | 0.249 | 25.73 | 8.6 |
| 10.3 | 2.91 | 3.71 | 3.45 | -0.35 | 0.87 | 1.26 | 1.11 | -0.15 | 1.855 | 0.291 | 30.38 | 9.8 |
| 10.4 | 2.97 | 3.49 | 3.38 | -0.26 | 0.99 | 1.56 | 1.45 | -0.25 | 1.847 | 0.361 | 38.06 | 10.3 |
| 10.5 | 2.87 | 3.41 | 3.25 | -0.19 | 0.98 | 1.62 | 1.44 | -0.25 | 1.821 | 0.371 | 39.43 | 10.0 |
| 10.6 | 2.95 | 3.45 | 3.14 | -0.09 | 0.97 | 1.60 | 1.60 | -0.17 | 1.824 | 0.381 | 40.94 | 10.2 |
| 10.7 | 3.04 | 3.17 | 3.00 | -0.06 | 1.12 | 2.01 | 1.58 | -0.14 | 1.805 | 0.435 | 47.14 | 10.5 |
| 10.8 | 2.96 | 2.98 | 3.01 | -0.03 | 1.12 | 1.76 | 1.63 | -0.09 | 1.778 | 0.423 | 46.26 | 10.0 |
| 10.9 | 2.97 | 2.92 | 2.74 | -0.03 | 0.99 | 1.62 | 1.50 | -0.01 | 1.741 | 0.394 | 43.51 | 9.3 |
| 11.0 | 3.28 | 3.09 | 2.93 | -0.10 | 1.01 | 1.71 | 1.37 | 0.01 | 1.800 | 0.379 | 42.26 | 9.9 |
| 11.1 | 3.49 | 3.11 | 3.07 | -0.20 | 1.15 | 1.63 | 1.23 | 0.01 | 1.832 | 0.364 | 40.99 | 10.2 |
| 11.2 | 3.65 | 3.34 | 3.31 | -0.26 | 1.55 | 1.66 | 1.31 | -0.06 | 1.896 | 0.398 | 45.13 | 11.2 |
| 11.3 | 3.53 | 3.35 | 3.55 | -0.19 | 1.95 | 2.11 | 1.62 | -0.24 | 1.928 | 0.491 | 56.27 | 12.5 |
| 11.4 | 3.29 | 3.32 | 3.44 | -0.10 | 2.28 | 2.11 | 1.93 | -0.15 | 1.912 | 0.551 | 63.70 | 12.9 |
| 11.5 | 2.83 | 3.10 | 3.20 | -0.08 | 2.26 | 2.42 | 2.39 | -0.23 | 1.857 | 0.634 | 73.93 | 13.3 |
| 11.6 | 3.02 | 2.99 | 3.24 | -0.04 | 2.30 | 2.72 | 2.28 | -0.07 | 1.872 | 0.649 | 76.32 | 13.7 |
| 11.7 | 2.80 | 2.75 | 3.07 | -0.12 | 2.18 | 2.54 | 2.27 | -0.03 | 1.813 | 0.643 | 76.27 | 12.9 |
| 11.8 | 2.65 | 2.44 | 2.84 | -0.21 | 2.16 | 2.56 | 2.59 | -0.15 | 1.766 | 0.690 | 82.51 | 13.1 |
| 11.9 | 2.87 | 2.60 | 2.59 | -0.07 | 2.12 | 2.45 | 2.36 | -0.29 | 1.765 | 0.655 | 79.03 | 12.6 |
| 12.0 | 2.92 | 2.35 | 2.61 | 0.11 | 2.42 | 2.61 | 2.38 | -0.31 | 1.764 | 0.700 | 85.08 | 13.3 |
| 12.1 | 2.80 | 2.54 | 2.69 | 0.14 | 2.44 | 2.39 | 2.27 | -0.11 | 1.768 | 0.670 | 82.11 | 12.8 |
| 12.2 | 2.74 | 2.50 | 2.81 | 0.25 | 2.89 | 2.93 | 2.57 | -0.01 | 1.811 | 0.773 | 95.53 | 14.8 |
| 12.3 | 2.36 | 2.04 | 2.50 | 0.10 | 2.78 | 2.69 | 2.69 | 0.07 | 1.713 | 0.794 | 98.98 | 14.3 |
| 12.4 | 2.26 | 2.00 | 2.39 | 0.06 | 2.77 | 2.53 | 2.79 | 0.05 | 1.689 | 0.798 | 100.28 | 14.1 |
| 12.5 | 2.21 | 1.92 | 2.12 | -0.05 | 2.83 | 2.68 | 2.81 | 0.16 | 1.666 | 0.833 | 105.49 | 14.6 |
| 12.6 | 2.07 | 2.02 | 2.12 | -0.02 | 3.12 | 2.47 | 2.63 | -0.08 | 1.659 | 0.826 | 105.51 | 14.4 |
| 12.7 | 1.56 | 1.81 | 1.76 | 0.03 | 2.81 | 2.54 | 2.88 | -0.01 | 1.572 | 0.872 | 112.27 | 14.8 |
| 12.8 | 1.64 | 1.78 | 1.63 | 0.07 | 2.77 | 2.47 | 2.36 | 0.12 | 1.536 | 0.824 | 106.88 | 13.6 |
| 12.9 | 1.57 | 1.52 | 1.65 | 0.02 | 2.78 | 2.46 | 2.43 | 0.10 | 1.514 | 0.844 | 110.39 | 13.9 |
| 13.0 | 1.50 | 1.69 | 1.63 | 0.01 | 3.07 | 2.34 | 2.33 | 0.30 | 1.524 | 0.847 | 111.57 | 13.9 |
| 13.1 | 0.51 | 1.48 | 1.65 | -0.48 | 2.61 | 2.21 | 2.26 | 0.12 | 1.391 | 0.850 | 112.81 | 14.5 |
| 13.2 | 0.72 | 1.61 | 1.52 | -0.30 | 2.20 | 2.07 | 2.37 | -0.12 | 1.386 | 0.798 | 106.72 | 13.0 |
| 13.3 | 1.02 | 1.91 | 1.65 | -0.24 | 2.12 | 2.27 | 2.11 | -0.16 | 1.445 | 0.750 | 101.08 | 12.0 |
| 13.4 | 0.88 | 1.73 | 1.75 | -0.14 | 2.11 | 2.41 | 2.25 | -0.20 | 1.438 | 0.784 | 106.52 | 12.6 |
| 13.5 | 1.11 | 1.56 | 1.54 | -0.08 | 1.74 | 2.57 | 2.35 | -0.17 | 1.419 | 0.782 | 107.06 | 12.2 |
| 13.6 | 1.11 | 1.31 | 1.46 | -0.15 | 2.10 | 2.64 | 2.36 | -0.05 | 1.412 | 0.838 | 115.56 | 13.4 |
| 13.7 | 1.03 | 1.44 | 1.50 | -0.17 | 1.90 | 2.39 | 2.04 | -0.11 | 1.381 | 0.763 | 106.01 | 11.8 |
| 13.8 | 0.99 | 1.25 | 1.71 | -0.13 | 1.83 | 2.57 | 2.43 | -0.28 | 1.405 | 0.810 | 113.35 | 12.8 |
| 13.9 | 1.06 | 0.81 | 1.47 | -0.04 | 1.74 | 2.37 | 2.46 | -0.22 | 1.336 | 0.820 | 115.48 | 12.9 |
| 14.0 | 1.00 | 0.76 | 1.16 | 0.08 | 1.63 | 2.11 | 2.30 | -0.08 | 1.266 | 0.794 | 112.72 | 12.2 |
| 14.5 | 1.22 | 0.98 | 0.99 | 0.21 | 1.66 | 1.74 | 2.21 | -0.14 | 1.268 | 0.737 | 108.32 | 10.9 |
| 15.0 | 1.09 | 0.89 | 0.65 | 0.09 | 1.24 | 1.70 | 1.34 | -0.11 | 1.129 | 0.631 | 95.99 | 8.6 |
| 15.5 | 1.31 | 0.68 | 1.04 | 0.20 | 1.13 | 1.51 | 1.30 | 0.00 | 1.155 | 0.569 | 89.41 | 7.5 |
| 16.0 | 1.31 | 1.00 | 1.07 | 0.09 | 1.51 | 1.21 | 1.32 | 0.14 | 1.202 | 0.561 | 90.92 | 6.9 |
| 16.5 | 1.24 | 1.01 | 1.21 | -0.05 | 1.18 | 1.36 | 1.29 | -0.02 | 1.199 | 0.531 | 88.85 | 6.3 |
| 17.0 | 1.45 | 1.15 | 1.20 | 0.00 | 0.86 | 0.93 | 0.95 | 0.00 | 1.189 | 0.385 | 66.30 | 3.8 |
| 17.5 | 1.71 | 1.41 | 1.38 | -0.03 | 0.80 | 0.91 | 0.90 | 0.02 | 1.273 | 0.342 | 60.63 | 3.7 |
| 18.0 | 2.23 | 1.61 | 1.70 | 0.10 | 0.91 | 0.84 | 0.78 | -0.01 | 1.393 | 0.303 | 55.22 | 4.3 |
| 18.5 | 3.54 | 2.49 | 2.52 | 0.20 | 1.37 | 0.87 | 0.86 | 0.21 | 1.715 | 0.301 | 56.48 | 8.0 |
| 19.0 | 3.15 | 2.50 | 2.75 | -0.13 | 2.90 | 1.92 | 2.73 | -0.26 | 1.812 | 0.694 | 133.58 | 13.5 |
| 19.5 | 0.69 | 1.80 | 1.36 | -0.07 | 2.75 | 2.21 | 1.94 | -0.01 | 1.399 | 0.822 | 162.40 | 13.4 |
| 20.0 | 0.89 | 1.45 | 1.49 | -0.23 | 2.88 | 2.27 | 2.12 | 0.22 | 1.417 | 0.855 | 173.27 | 14.0 |
| 20.5 | 0.08 | 0.99 | 1.14 | -0.54 | 2.40 | 2.42 | 2.32 | -0.08 | 1.270 | 0.937 | 194.65 | 17.0 |
| 21.0 | 0.52 | 0.87 | 0.76 | -0.24 | 2.37 | 3.24 | 3.36 | -0.50 | 1.377 | 1.085 | 230.99 | 19.4 |
| 21.5 | -0.22 | -0.15 | 0.16 | 0.09 | 2.32 | 2.49 | 2.52 | 0.17 | 1.089 | 1.121 | 244.30 | 22.7 |
| 22.0 | -0.06 | 0.16 | 0.19 | -0.12 | 1.62 | 1.98 | 2.36 | -0.09 | 1.021 | 0.972 | 216.75 | 19.1 |
| 22.5 | -0.14 | -0.27 | -0.49 | -0.03 | 1.14 | 1.32 | 1.33 | -0.05 | 0.706 | 0.894 | 203.79 | 23.8 |
| 23.0 | 0.08 | 0.24 | 0.26 | 0.01 | 1.17 | 1.20 | 1.34 | -0.07 | 0.850 | 0.727 | 169.59 | 14.1 |
| 23.5 | 0.19 | 0.18 | 0.10 | -0.01 | 1.13 | 1.43 | 1.43 | -0.05 | 0.864 | 0.770 | 183.40 | 15.0 |
| 24.0 | 0.19 | -0.01 | -0.05 | 0.08 | 1.17 | 1.25 | 1.11 | 0.01 | 0.781 | 0.754 | 183.40 | 16.6 |
| 24.5 | -0.08 | -0.10 | 0.02 | -0.02 | 1.06 | 1.25 | 1.17 | -0.02 | 0.745 | 0.779 | 193.42 | 18.5 |
| 25.0 | 0.03 | -0.12 | -0.08 | -0.02 | 1.06 | 1.24 | 1.27 | -0.01 | 0.754 | 0.791 | 200.34 | 18.5 |

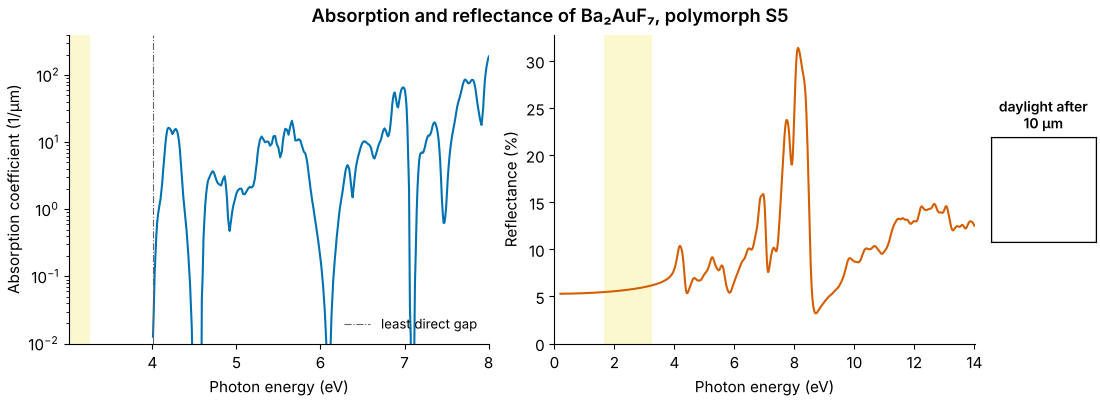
The absorption coefficient of the mean permittivity (left), and the reflectance face on as a mean over polarisations, smoothed by 0.05 eV (middle), moved up by 1.55 eV to HSE06's gap. Yellow marks the visible range. The square is the colour of daylight after 10 µm of the crystal, with no loss to reflection.

Daylight that has passed 10 µm of the crystal has the CIELAB coordinates L* 100, a* 0, b* 0, which is colourless. With no shift it has L* 97, a* -17, b* 88, which is yellow. Daylight and the eye are the CIE's standards, D65 and the observer of 1931. Excitons, which are left out, absorb below the gap, and so could colour it.

These are the most prominent peaks of the mean ε₂ between bands below 14 eV, after smoothing by 0.1 eV. The shares are those of the transitions within 0.25 eV of each, by the shells on which they start and end.

| Energy (eV) | ε₂ | Largest shares |
| --- | --- | --- |
| 4.22 | 0.77 | F p → Au d 54% and F p → F p 40% |
| 5.62 | 0.75 | F p → Au d 43%, F p → F p 32% and Au d → Au d 9% |
| 6.92 | 1.84 | F p → Au d 52% and F p → F p 39% |
| 8.00 | 5.05 | F p → Au d 46% and F p → F p 35% |
| 12.60 | 2.74 | F p → Ba d 42% and F p → F p 16% |

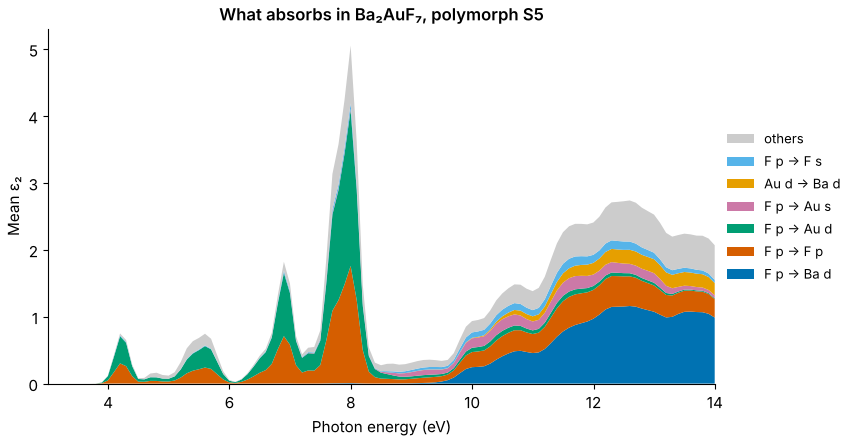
The mean ε₂, moved up by 1.55 eV to HSE06's gap, smoothed by 0.1 eV and split by the shells on which its transitions start and end. The shares are those at the coarser mesh's points, by the states' weights in the atoms' spheres.

#### Energy loss and films

A fast electron loses energy in proportion to −Im(1/ε), which peaks at a plasmon, where ε₁ passes through zero. A peak at which ε₁ stays far from zero comes from transitions between bands, and the main plasmon can lie above the range shown. Local fields, which are left out, move such peaks, and transitions above 30 eV count here only by their static part. The curve is highest near the end of its range, and isn't reliable there, since local fields can damp such a rise strongly and the calculated bands are running out.

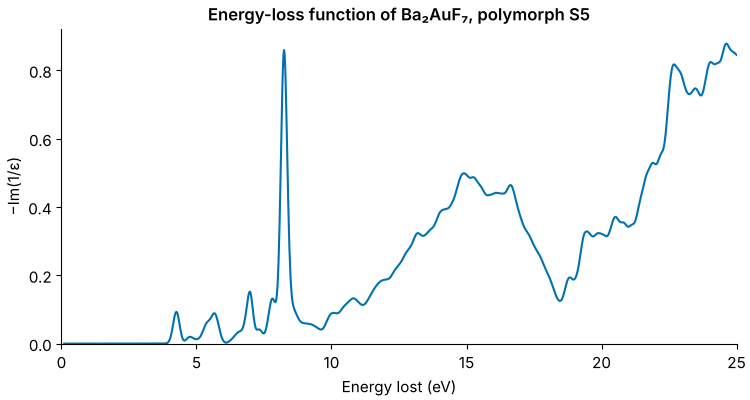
The loss function of the mean permittivity, as fast electrons would see it at small angles, moved up by 1.55 eV to HSE06's gap, smoothed by 0.1 eV.

| Peak (eV) | −Im(1/ε) | ε₁ there | ε₂ there |
| --- | --- | --- | --- |
| 4.26 | 0.09 | 2.63 | 1.16 |
| 6.98 | 0.15 | 1.93 | 3.14 |
| 8.24 | 0.86 | 0.06 | 0.48 |
| 14.90 | 0.50 | 0.85 | 1.51 |
| 22.68 | 0.82 | 0.00 | 1.20 |

A free-standing film of thickness d passes the share |(1 − r²) e^(iδ) / (1 − r² e^(2iδ))|² of the light, with r = (√ε − 1)/(√ε + 1) and δ = 2π √ε d/λ. The table gives it in %, for the mean permittivity.

| Wavelength (nm) | 50 nm | 200 nm | 1000 nm |
| --- | --- | --- | --- |
| 193 | 77.0 | 36.8 | 1.0 |
| 248 | 76.1 | 63.8 | 15.5 |
| 355 | 77.4 | 96.9 | 77.6 |
| 405 | 79.9 | 81.3 | 94.2 |
| 486 | 83.6 | 83.3 | 86.3 |
| 589 | 87.3 | 97.7 | 79.9 |
| 656 | 89.2 | 99.9 | 98.6 |
| 1064 | 95.2 | 82.2 | 100.0 |
| 1550 | 97.6 | 81.9 | 99.0 |
| 2500 | 99.1 | 89.1 | 87.7 |

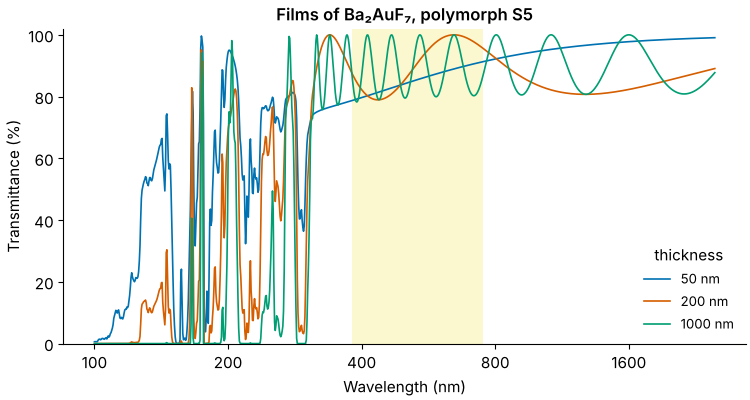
The transmittance of free-standing films of fine grains, with their interference fringes, moved up by 1.55 eV to HSE06's gap. Yellow marks the visible range.

#### Refractive index

Under the gap the principal indices are the roots of the tensor's eigenvalues, and the birefringence is the greatest less the least. The lattice's part, which lowers the index in the infrared, is left out.

| Wavelength (nm) | Least | Middle | Greatest | Mean | Birefringence |
| --- | --- | --- | --- | --- | --- |
| 355 | 1.610 | 1.654 | 1.770 | 1.678 | 0.159 |
| 405 | 1.595 | 1.635 | 1.723 | 1.651 | 0.128 |
| 486 | 1.581 | 1.620 | 1.692 | 1.631 | 0.110 |
| 589 | 1.573 | 1.609 | 1.674 | 1.619 | 0.102 |
| 656 | 1.569 | 1.606 | 1.668 | 1.614 | 0.098 |
| 1064 | 1.561 | 1.596 | 1.653 | 1.603 | 0.092 |
| 1550 | 1.559 | 1.593 | 1.648 | 1.600 | 0.090 |
| 2500 | 1.557 | 1.591 | 1.646 | 1.598 | 0.089 |
| 5000 | 1.557 | 1.590 | 1.645 | 1.597 | 0.088 |

The Abbe number is (n₅₈₉ − 1)/(n₄₈₆ − n₆₅₆) = 0.6188/0.01673 = 37. Infrared phonons and excitons, which are missing, would both lower it.

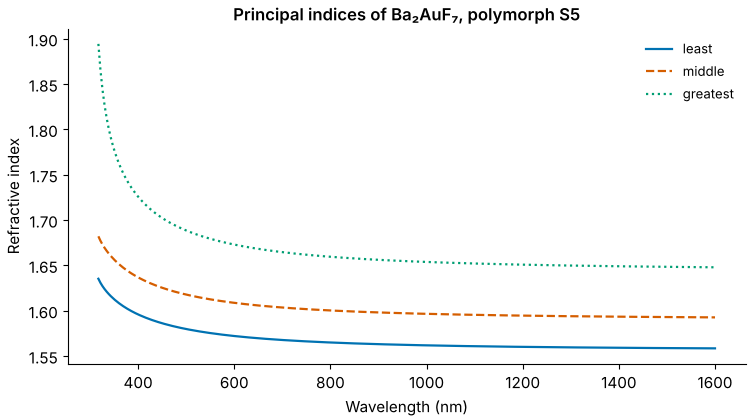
The three principal refractive indices where the crystal doesn't absorb by direct transitions, moved up by 1.55 eV to HSE06's gap. The lattice's part is left out.

Up to 3.00 eV the mean permittivity fits Sellmeier's form n² = 2.0332 + 0.5187 λ²/(λ² − 0.04149), with λ in µm, and misses by 1.9e-04 as a root mean square. From it come the group index, n − λ dn/dλ, and the dispersion of the group velocity, λ³/(2πc²) d²n/dλ². The lattice's part, which turns the dispersion negative in the infrared, is left out.

| Wavelength (nm) | Index | Group index | Dispersion (fs²/mm) |
| --- | --- | --- | --- |
| 486 | 1.632 | 1.714 | 269 |
| 589 | 1.619 | 1.669 | 181 |
| 656 | 1.615 | 1.653 | 150 |
| 1064 | 1.604 | 1.616 | 76 |
| 1550 | 1.600 | 1.606 | 49 |
| 2500 | 1.599 | 1.601 | 29 |

#### Excitons

The gap is indirect, so this is the exciton between the two band edges, and not the one that light makes directly. The band structure's run gave the edges' curvatures along x, y and z, as inverse masses in units of the free electron's: 0.110, 0.504, 0.472 for holes and 0.189, 0.052, 0.073 for electrons. Their means are 0.362 and 0.105, so the reduced mass is μ = 1/(0.362 + 0.105) = 2.143. With the electronic permittivity ε = 2.55, the hydrogen model binds an exciton by 13.606 eV × μ/ε² = 4478 meV, at a radius of 0.529 Å × ε/μ = 0.6 Å. That radius is under 8 Å, the least at which the model is trusted here, so the number only says that the exciton is tightly bound.

#### Error bars

Each value was found again from the coarser mesh's spectrum, and with the gap raised by its own error bar. Its error bar is the root of the sum of the two changes' squares. That covers the sampling of the Brillouin zone alone. The last column has each value with r²SCAN+rVV10's own gap, and so shows how much it hangs on the functional. Neither covers excitons, local fields or the lattice's motion.

|  | Finer mesh | Coarser mesh | Gap raised by its error bar | ± | With no shift |
| --- | --- | --- | --- | --- | --- |
| Mean electronic permittivity after the shift | 2.552 | 2.558 | 2.551 | 0.007 | 2.800 |
| Least principal permittivity | 2.422 | 2.426 | 2.422 | 0.004 | 2.626 |
| Greatest principal permittivity | 2.704 | 2.713 | 2.703 | 0.010 | 3.013 |
| Mean index at 589 nm | 1.6188 | 1.6210 | 1.6186 | 0.0022 | 1.7345 |
| Birefringence at 589 nm without local fields | 0.1015 | 0.1033 | 0.1014 | 0.0018 | 0.1890 |
| Abbe number | 37.0 | 37.0 | 37.1 | 0.1 | – |
| Energy at which absorption first reaches 1 per µm (eV) | 4.076 | 4.071 | 4.079 | 0.006 | 2.559 |
| Absorption 0.5 eV above the least direct gap (1/µm) | 0.00 | 0.00 | 0.00 | 0.00 | 0.00 |
| Absorption 1 eV above the least direct gap (1/µm) | 1.81 | 1.84 | 1.80 | 0.04 | 1.28 |
| Reflectance at 589 nm (%) | 5.59 | 5.62 | 5.59 | 0.03 | 7.23 |

The error bar of HSE06's gaps is the 0.0041 eV between its two meshes, and covers the mesh alone.

#### Limits

The shift rests on HSE06. Another hybrid can give another gap, which the error bars don't cover.

The exciton's radius is too small for the hydrogen model, so its binding is only a rough size.

Local fields differ between the axes, so they can change the birefringence by far more than its error bar here. A self-consistent response to a field includes them, and this spectrum doesn't.

```

mean index at 589 nm: 1.661, not 1.619 (3% more)
local fields are still left out, and the other values, tables and pictures keep the first bands
wall time: 215 s on 16 CPU cores (Intel(R) Xeon(R) Processor)
```

Further known sources of error: the limited number of empty bands.

## Carrier masses of Ba2AuF7 (S5)

The bands are VASP's, in r²SCAN, with a Hubbard U where the polymorph has one.

The values are those of state S5, which stands for the polymorph.

### The bands

The cell, in Å, is the one relaxed in r²SCAN+rVV10, with 20 atoms. Tensors below are in its Cartesian frame, directions in square brackets are the nearest short multiples of its vectors, within 8°, and k-points are fractions of its reciprocal vectors.

```
    0.0000     4.4136     0.0000
   -2.2405     0.0000     7.3611
   10.1001    -2.2068    -0.1905
```

The density was found in r²SCAN without spin–orbit coupling, in VASP, with plane waves to 500 eV on a 6×4×6 mesh. rVV10, which serves the forces, is left out.

VASP printed these iterations, with the energy, its change and the residuals:

```
       N       E                     dE             d eps       ncg     rms          rms(c)
DAV:   1    -0.315030360927E+03   -0.31503E+03   -0.48060E+00 17691   0.160E+01    0.814E+00
DAV:   2    -0.314938497015E+03    0.91864E-01   -0.68075E-01 18336   0.972E+00    0.373E+00
DAV:   3    -0.314928734759E+03    0.97623E-02   -0.12553E-01 18573   0.230E+00    0.165E+00
DAV:   4    -0.314926608942E+03    0.21258E-02   -0.29269E-02 18129   0.186E+00    0.408E-01
DAV:   5    -0.314925801557E+03    0.80738E-03   -0.59269E-03 18879   0.904E-01    0.155E-01
DAV:   6    -0.314925619795E+03    0.18176E-03   -0.14137E-03 18141   0.293E-01    0.548E-02
DAV:   7    -0.314925473471E+03    0.14632E-03   -0.11774E-04 11013   0.128E-01    0.421E-02
DAV:   8    -0.314925400536E+03    0.72935E-04   -0.26170E-04 12921   0.155E-01    0.334E-02
DAV:   9    -0.314925420830E+03   -0.20293E-04   -0.15949E-04 10311   0.816E-02    0.220E-02
DAV:  10    -0.314925422876E+03   -0.20462E-05   -0.22580E-05  8169   0.563E-02
   1 F= -.31492542E+03 E0= -.31492542E+03  d E =-.505910E-21
```

Transport needs the bands' slopes within a few kT of each edge, which a uniform mesh smooths over where a valley is narrow. So the levels were found on a 10×6×10 mesh. No band bends sharply enough near an edge to need a finer spacing there. The mesh has 172 distinct k-points. 16 valence and 2 conduction bands come within 1.2 eV of the edges, and BoltzTraP2 fitted each by a Fourier series that reaches 177 Å in real space. The density, the levels and the fit took 375 s on 60 CPUs (Intel Xeon).

These are the levels in eV that VASP returned at the 160 k-points that come nearest to either edge, with the nearest first. V1 is the highest valence level and C1 the lowest conduction level.

| k | V3 | V2 | V1 | C1 | C2 |
| --- | --- | --- | --- | --- | --- |
| (0, 0, 0.5) | 0.5887 | 0.7342 | 0.7374 | 3.1936 | 3.2447 |
| (0, 0, 0.4) | 0.5894 | 0.7328 | 0.7369 | 3.1964 | 3.2423 |
| (0.3, 0, 0.3) | 0.6025 | 0.6205 | 0.6454 | 3.1754 | 3.2186 |
| (0.3, 0.167, 0.3) | 0.5886 | 0.5927 | 0.6226 | 3.1778 | 3.2195 |
| (0.4, 0, 0.3) | 0.6005 | 0.6092 | 0.6134 | 3.1780 | 3.2207 |
| (0, 0, 0.3) | 0.5919 | 0.7302 | 0.7339 | 3.2035 | 3.2359 |
| (0.3, 0.167, 0.2) | 0.5888 | 0.5931 | 0.6240 | 3.1791 | 3.2192 |
| (0.2, 0, 0.4) | 0.5407 | 0.6149 | 0.6851 | 3.1793 | 3.2237 |
| (0.2, 0.167, 0.3) | 0.5420 | 0.5884 | 0.6674 | 3.1803 | 3.2217 |
| (0.3, 0, 0.2) | 0.6025 | 0.6206 | 0.6444 | 3.1813 | 3.2137 |
| (0.4, 0, 0.2) | 0.6006 | 0.6094 | 0.6134 | 3.1813 | 3.2179 |
| (0.2, 0.167, 0.4) | 0.5404 | 0.5886 | 0.6651 | 3.1816 | 3.2200 |
| (0, 0, 0.2) | 0.5948 | 0.7265 | 0.7303 | 3.2122 | 3.2279 |
| (0.3, 0.167, 0.4) | 0.5887 | 0.5926 | 0.6212 | 3.1821 | 3.2155 |
| (0.2, 0, 0.3) | 0.5404 | 0.6151 | 0.6845 | 3.1823 | 3.2212 |
| (0.4, 0.167, 0.2) | 0.5524 | 0.5916 | 0.6206 | 3.1823 | 3.2231 |
| (0.2, 0.167, 0.2) | 0.5436 | 0.5885 | 0.6677 | 3.1841 | 3.2190 |
| (0.2, 0.333, 0.2) | 0.5623 | 0.5950 | 0.6423 | 3.1842 | 3.2163 |
| (0.2, 0.333, 0.3) | 0.5632 | 0.5954 | 0.6405 | 3.1843 | 3.2151 |
| (0.4, 0.167, 0.3) | 0.5521 | 0.5906 | 0.6205 | 3.1843 | 3.2209 |
| (0, 0, 0.1) | 0.5969 | 0.7236 | 0.7271 | 3.2190 | 3.2215 |
| (0.3, 0.333, 0.2) | 0.5632 | 0.5745 | 0.5886 | 3.1852 | 3.2202 |
| (0.3, 0.167, 0.1) | 0.5894 | 0.5931 | 0.6240 | 3.1854 | 3.2142 |
| (0, 0, 0) | 0.5979 | 0.7223 | 0.7256 | 3.2190 | 3.2218 |
| (0.5, 0, 0.2) | 0.5618 | 0.5831 | 0.5941 | 3.1865 | 3.2179 |
| (0.4, 0.167, 0.1) | 0.5527 | 0.5927 | 0.6206 | 3.1867 | 3.2195 |
| (0.2, 0.167, 0.5) | 0.5404 | 0.5892 | 0.6618 | 3.1873 | 3.2147 |
| (0.2, 0.333, −0.3) | 0.5724 | 0.5986 | 0.6368 | 3.1875 | 3.2146 |
| (0.3, 0.333, 0.1) | 0.5639 | 0.5753 | 0.5896 | 3.1875 | 3.2190 |
| (0.2, 0.5, 0.2) | 0.5708 | 0.6217 | 0.6243 | 3.1880 | 3.2117 |
| (0.3, 0.333, 0.3) | 0.5616 | 0.5759 | 0.5882 | 3.1882 | 3.2165 |
| (0, 0.167, 0.5) | 0.5704 | 0.6788 | 0.7237 | 3.1949 | 3.2347 |
| (0.1, 0.333, 0.3) | 0.5525 | 0.5893 | 0.6801 | 3.1884 | 3.2188 |
| (0.2, 0.333, 0.1) | 0.5615 | 0.5957 | 0.6430 | 3.1884 | 3.2137 |
| (0.2, 0.333, 0.4) | 0.5641 | 0.5960 | 0.6382 | 3.1884 | 3.2107 |
| (0, 0.167, 0.4) | 0.5688 | 0.6797 | 0.7236 | 3.1935 | 3.2366 |
| (0.2, 0.5, 0.1) | 0.5694 | 0.6220 | 0.6249 | 3.1886 | 3.2123 |
| (0.1, 0.167, 0.4) | 0.5673 | 0.6278 | 0.7092 | 3.1887 | 3.2305 |
| (0.2, 0.333, −0.2) | 0.5702 | 0.5986 | 0.6383 | 3.1888 | 3.2142 |
| (0.3, 0.167, −0.2) | 0.5898 | 0.5944 | 0.6212 | 3.1892 | 3.2128 |
| (0.3, 0.167, 0.5) | 0.5888 | 0.5923 | 0.6198 | 3.1894 | 3.2092 |
| (0.3, 0.167, −0.3) | 0.5896 | 0.5938 | 0.6201 | 3.1895 | 3.2118 |
| (0.1, 0, 0.4) | 0.5971 | 0.6776 | 0.7198 | 3.1896 | 3.2363 |
| (0.5, 0.167, 0.2) | 0.5260 | 0.5820 | 0.5958 | 3.1896 | 3.2218 |
| (0.1, 0.5, 0.2) | 0.5705 | 0.6284 | 0.6338 | 3.1898 | 3.2123 |
| (0.4, 0, 0.1) | 0.6006 | 0.6092 | 0.6131 | 3.1898 | 3.2103 |
| (0.1, 0.167, 0.3) | 0.5666 | 0.6271 | 0.7101 | 3.1899 | 3.2300 |
| (0.2, 0.333, −0.4) | 0.5715 | 0.5976 | 0.6362 | 3.1899 | 3.2110 |
| (0.3, 0.333, −0.3) | 0.5593 | 0.5835 | 0.5976 | 3.1899 | 3.2185 |
| (0.2, 0, 0.2) | 0.5394 | 0.6155 | 0.6818 | 3.1900 | 3.2147 |
| (0.1, 0.333, 0.2) | 0.5522 | 0.5857 | 0.6796 | 3.1902 | 3.2179 |
| (0.4, 0, −0.2) | 0.6011 | 0.6089 | 0.6121 | 3.1903 | 3.2121 |
| (0, 0.167, 0.3) | 0.5668 | 0.6783 | 0.7216 | 3.1970 | 3.2338 |
| (0, 0.167, −0.4) | 0.5719 | 0.6758 | 0.7216 | 3.2010 | 3.2289 |
| (0.5, 0.167, 0.1) | 0.5260 | 0.5820 | 0.5960 | 3.1907 | 3.2209 |
| (0.1, 0.333, 0.4) | 0.5524 | 0.5911 | 0.6789 | 3.1908 | 3.2158 |
| (0.3, 0.333, −0.4) | 0.5582 | 0.5826 | 0.5966 | 3.1909 | 3.2163 |
| (0.3, 0, 0.1) | 0.6024 | 0.6204 | 0.6430 | 3.1911 | 3.2055 |
| (0.2, 0.167, 0.1) | 0.5473 | 0.5895 | 0.6664 | 3.1912 | 3.2135 |
| (0.3, 0.5, 0.1) | 0.5515 | 0.5714 | 0.5826 | 3.1913 | 3.2194 |
| (0.1, 0.5, 0.3) | 0.5725 | 0.6300 | 0.6337 | 3.1914 | 3.2096 |
| (0.2, 0.167, −0.2) | 0.5558 | 0.5917 | 0.6577 | 3.1914 | 3.2145 |
| (0.4, 0.167, −0.3) | 0.5539 | 0.5946 | 0.6208 | 3.1915 | 3.2167 |
| (0.4, 0.167, 0.4) | 0.5520 | 0.5904 | 0.6205 | 3.1917 | 3.2141 |
| (0.2, 0.5, 0.3) | 0.5693 | 0.6219 | 0.6233 | 3.1919 | 3.2066 |
| (0.4, 0.333, 0.1) | 0.5177 | 0.5666 | 0.6035 | 3.1919 | 3.2272 |
| (0.2, 0.333, 0.5) | 0.5674 | 0.5969 | 0.6367 | 3.1920 | 3.2076 |
| (0.3, 0, −0.2) | 0.6022 | 0.6204 | 0.6407 | 3.1921 | 3.2067 |
| (0, 0.333, 0.3) | 0.5573 | 0.5885 | 0.6823 | 3.1922 | 3.2215 |
| (0, 0.5, 0.3) | 0.5821 | 0.6095 | 0.6182 | 3.1923 | 3.2129 |
| (0.3, 0.167, −0.4) | 0.5894 | 0.5929 | 0.6195 | 3.1924 | 3.2077 |
| (0.1, 0.5, 0.1) | 0.5650 | 0.6278 | 0.6327 | 3.1925 | 3.2106 |
| (0.4, 0.333, 0.2) | 0.5208 | 0.5659 | 0.6032 | 3.1925 | 3.2258 |
| (0.5, 0, 0.1) | 0.5618 | 0.5829 | 0.5938 | 3.1925 | 3.2119 |
| (0, 0.5, 0.2) | 0.5756 | 0.6080 | 0.6169 | 3.1926 | 3.2132 |
| (0.1, 0.167, 0.5) | 0.5692 | 0.6268 | 0.7065 | 3.1926 | 3.2266 |
| (0.3, 0.167, −0.1) | 0.5900 | 0.5940 | 0.6225 | 3.1926 | 3.2094 |
| (0, 0.333, 0.4) | 0.5584 | 0.5915 | 0.6831 | 3.1927 | 3.2203 |
| (0.2, 0.167, −0.3) | 0.5511 | 0.5910 | 0.6570 | 3.1928 | 3.2118 |
| (0.3, 0.167, 0) | 0.5899 | 0.5934 | 0.6235 | 3.1928 | 3.2084 |
| (0.2, 0.333, −0.1) | 0.5659 | 0.5980 | 0.6404 | 3.1929 | 3.2106 |
| (0.2, 0.167, −0.4) | 0.5442 | 0.5901 | 0.6588 | 3.1930 | 3.2102 |
| (0.2, 0.167, −0.1) | 0.5556 | 0.5913 | 0.6604 | 3.1930 | 3.2131 |
| (0.4, 0, −0.3) | 0.6011 | 0.6091 | 0.6122 | 3.1932 | 3.2088 |
| (0.3, 0.5, 0.2) | 0.5512 | 0.5713 | 0.5808 | 3.1934 | 3.2161 |
| (0.3, 0.333, −0.2) | 0.5611 | 0.5836 | 0.5960 | 3.1935 | 3.2158 |
| (0.2, 0.333, 0) | 0.5620 | 0.5966 | 0.6422 | 3.1936 | 3.2095 |
| (0, 0.167, 0.2) | 0.5663 | 0.6753 | 0.7184 | 3.2042 | 3.2276 |
| (0, 0.167, −0.3) | 0.5726 | 0.6724 | 0.7184 | 3.2092 | 3.2212 |
| (0.2, 0.5, 0) | 0.5649 | 0.6225 | 0.6246 | 3.1937 | 3.2082 |
| (0.3, 0.333, 0) | 0.5636 | 0.5781 | 0.5910 | 3.1937 | 3.2142 |
| (0.4, 0.167, −0.2) | 0.5536 | 0.5955 | 0.6207 | 3.1937 | 3.2149 |
| (0.1, 0.333, −0.2) | 0.5498 | 0.5840 | 0.6720 | 3.1939 | 3.2153 |
| (0.3, 0.333, 0.4) | 0.5598 | 0.5790 | 0.5896 | 3.1940 | 3.2110 |
| (0.1, 0, 0.3) | 0.5979 | 0.6755 | 0.7178 | 3.1948 | 3.2316 |
| (0.3, 0.5, 0) | 0.5506 | 0.5731 | 0.5815 | 3.1945 | 3.2173 |
| (0.1, 0.333, −0.3) | 0.5505 | 0.5864 | 0.6725 | 3.1946 | 3.2135 |
| (0.3, 0.333, 0.5) | 0.5581 | 0.5813 | 0.5930 | 3.1948 | 3.2110 |
| (0.4, 0.167, −0.4) | 0.5535 | 0.5933 | 0.6209 | 3.1949 | 3.2129 |
| (0.5, 0.167, 0.3) | 0.5252 | 0.5822 | 0.5959 | 3.1949 | 3.2168 |
| (0.4, 0.167, 0) | 0.5529 | 0.5938 | 0.6207 | 3.1952 | 3.2121 |
| (0.2, 0.167, 0) | 0.5518 | 0.5904 | 0.6636 | 3.1954 | 3.2102 |
| (0.1, 0.167, 0.2) | 0.5676 | 0.6245 | 0.7090 | 3.1957 | 3.2256 |
| (0.1, 0.333, 0.1) | 0.5519 | 0.5822 | 0.6780 | 3.1957 | 3.2136 |
| (0.1, 0.333, 0.5) | 0.5518 | 0.5906 | 0.6765 | 3.1959 | 3.2105 |
| (0.4, 0.333, −0.4) | 0.5187 | 0.5783 | 0.6046 | 3.1959 | 3.2246 |
| (0, 0.5, 0.4) | 0.5837 | 0.6125 | 0.6175 | 3.1960 | 3.2087 |
| (0, 0.333, 0.2) | 0.5557 | 0.5833 | 0.6799 | 3.1962 | 3.2185 |
| (0.5, 0.333, 0.1) | 0.5305 | 0.5845 | 0.6029 | 3.1967 | 3.2293 |
| (0.1, 0.5, 0.4) | 0.5705 | 0.6316 | 0.6331 | 3.1968 | 3.2037 |
| (0, 0.5, 0.1) | 0.5667 | 0.6089 | 0.6141 | 3.1969 | 3.2098 |
| (0.1, 0.333, −0.1) | 0.5497 | 0.5817 | 0.6731 | 3.1970 | 3.2130 |
| (0.4, 0.333, 0) | 0.5138 | 0.5686 | 0.6035 | 3.1970 | 3.2230 |
| (0, 0.167, 0.1) | 0.5688 | 0.6715 | 0.7149 | 3.2123 | 3.2201 |
| (0.2, 0, −0.1) | 0.5361 | 0.6159 | 0.6748 | 3.1972 | 3.2103 |
| (0.3, 0, 0) | 0.6022 | 0.6204 | 0.6414 | 3.1972 | 3.2008 |
| (0.4, 0.333, −0.3) | 0.5153 | 0.5783 | 0.6043 | 3.1972 | 3.2238 |
| (0, 0.333, 0.5) | 0.5586 | 0.5919 | 0.6818 | 3.1973 | 3.2155 |
| (0.1, 0, 0.2) | 0.5998 | 0.6723 | 0.7147 | 3.2033 | 3.2240 |
| (0.5, 0.167, 0) | 0.5250 | 0.5822 | 0.5961 | 3.1975 | 3.2143 |
| (0, 0.167, −0.2) | 0.5732 | 0.6694 | 0.7145 | 3.2147 | 3.2161 |
| (0.1, 0.333, −0.4) | 0.5510 | 0.5887 | 0.6742 | 3.1976 | 3.2094 |
| (0.3, 0.333, −0.1) | 0.5625 | 0.5815 | 0.5931 | 3.1976 | 3.2113 |
| (0.4, 0.5, 0.1) | 0.5381 | 0.5702 | 0.5727 | 3.1978 | 3.2278 |
| (0.1, 0.5, 0) | 0.5582 | 0.6285 | 0.6306 | 3.1983 | 3.2053 |
| (0.4, 0.5, 0) | 0.5361 | 0.5706 | 0.5734 | 3.1983 | 3.2283 |
| (0.5, 0.333, 0) | 0.5307 | 0.5844 | 0.6031 | 3.1988 | 3.2274 |
| (0.4, 0.333, 0.3) | 0.5235 | 0.5674 | 0.6037 | 3.1989 | 3.2195 |
| (0.2, 0.5, 0.4) | 0.5653 | 0.6223 | 0.6223 | 3.1991 | 3.1991 |
| (0, 0.333, −0.2) | 0.5527 | 0.5808 | 0.6731 | 3.1992 | 3.2150 |
| (0.4, 0.167, 0.5) | 0.5526 | 0.5913 | 0.6208 | 3.1993 | 3.2075 |
| (0, 0.167, 0) | 0.5711 | 0.6686 | 0.7127 | 3.2142 | 3.2182 |
| (0.1, 0.167, −0.4) | 0.5716 | 0.6238 | 0.7031 | 3.1994 | 3.2201 |
| (0.4, 0.167, −0.1) | 0.5532 | 0.5949 | 0.6206 | 3.1994 | 3.2089 |
| (0, 0.167, −0.1) | 0.5729 | 0.6679 | 0.7126 | 3.2121 | 3.2197 |
| (0.2, 0, 0.1) | 0.5381 | 0.6155 | 0.6785 | 3.1996 | 3.2066 |
| (0.2, 0, 0) | 0.5369 | 0.6160 | 0.6760 | 3.1997 | 3.2073 |
| (0.3, 0.5, 0.3) | 0.5499 | 0.5733 | 0.5771 | 3.1999 | 3.2086 |
| (0.1, 0.333, 0) | 0.5506 | 0.5808 | 0.6755 | 3.2000 | 3.2099 |
| (0.4, 0.333, 0.5) | 0.5218 | 0.5751 | 0.6044 | 3.2000 | 3.2196 |
| (0.5, 0.5, 0) | 0.5336 | 0.5974 | 0.5993 | 3.2002 | 3.2330 |
| (0.4, 0, 0) | 0.6007 | 0.6090 | 0.6126 | 3.2004 | 3.2009 |
| (0, 0.333, −0.1) | 0.5495 | 0.5772 | 0.6719 | 3.2005 | 3.2145 |
| (0.5, 0.333, 0.2) | 0.5280 | 0.5850 | 0.6029 | 3.2009 | 3.2253 |
| (0.1, 0, 0.1) | 0.6018 | 0.6691 | 0.7111 | 3.2118 | 3.2164 |
| (0.2, 0.5, −0.1) | 0.5591 | 0.6236 | 0.6236 | 3.2011 | 3.2011 |
| (0.3, 0.5, −0.2) | 0.5484 | 0.5758 | 0.5788 | 3.2019 | 3.2106 |
| (0.5, 0, 0) | 0.5616 | 0.5828 | 0.5936 | 3.2021 | 3.2022 |
| (0, 0.333, −0.3) | 0.5560 | 0.5855 | 0.6754 | 3.2023 | 3.2111 |
| (0, 0.5, 0.5) | 0.5799 | 0.6149 | 0.6149 | 3.2023 | 3.2023 |
| (0, 0.333, 0.1) | 0.5525 | 0.5786 | 0.6764 | 3.2030 | 3.2125 |
| (0.1, 0, 0) | 0.6029 | 0.6672 | 0.7090 | 3.2116 | 3.2170 |
| (0.1, 0.167, 0.1) | 0.5696 | 0.6208 | 0.7062 | 3.2033 | 3.2190 |
| (0.4, 0.333, −0.2) | 0.5126 | 0.5759 | 0.6040 | 3.2033 | 3.2179 |
| (0.4, 0.5, 0.2) | 0.5380 | 0.5700 | 0.5715 | 3.2034 | 3.2220 |
| (0.5, 0.5, 0.1) | 0.5320 | 0.5975 | 0.5992 | 3.2034 | 3.2299 |
| (0.1, 0.167, −0.2) | 0.5741 | 0.6173 | 0.6993 | 3.2035 | 3.2180 |
| (0.1, 0.167, −0.1) | 0.5738 | 0.6165 | 0.7001 | 3.2036 | 3.2186 |
| (0, 0.5, 0) | 0.5591 | 0.6112 | 0.6112 | 3.2037 | 3.2037 |
| (0.5, 0.167, 0.4) | 0.5245 | 0.5824 | 0.5960 | 3.2042 | 3.2075 |

BoltzTraP2 returned 0.7374 eV for the valence band's top and 3.1746 eV for the conduction band's bottom. Their difference is a gap of 2.437 eV, against 2.443 eV in the run that relaxed the cell, which had rVV10 and other settings. A semilocal gap is too narrow, and a hybrid functional widens it by mixing in exact exchange. In separate runs in our DFT code, the dielectric-dependent hybrid of r²SCAN made this state's gap 3.952 eV wider than r²SCAN did, so for transport the two sides were moved that much further apart. That matters only for carriers that heat excites across it, and leaves the masses as they are.

A series can swing between its points, so 40 further k-points beside the edges were calculated and kept out of the fit:

| k | V1 calculated | V1 fitted | C1 calculated | C1 fitted |
| --- | --- | --- | --- | --- |
| (0.003, −0.012, 0.1) | 0.7268 | 0.7269 | 3.2192 | 3.2191 |
| (−0.016, −0.009, 0.132) | 0.7259 | 0.7271 | 3.2178 | 3.2180 |
| (−0.01, 0.032, 0.062) | 0.7254 | 0.7254 | 3.2200 | 3.2190 |
| (−0.041, 0.059, 0.128) | 0.7232 | 0.7225 | 3.2159 | 3.2158 |
| (0.003, −0.012, 0.2) | 0.7301 | 0.7301 | 3.2125 | 3.2126 |
| (−0.016, −0.009, 0.232) | 0.7296 | 0.7304 | 3.2103 | 3.2104 |
| (−0.01, 0.032, 0.162) | 0.7283 | 0.7282 | 3.2142 | 3.2146 |
| (−0.041, 0.059, 0.228) | 0.7270 | 0.7259 | 3.2080 | 3.2085 |
| (0.003, −0.012, 0.3) | 0.7338 | 0.7337 | 3.2039 | 3.2039 |
| (−0.016, −0.009, 0.332) | 0.7331 | 0.7340 | 3.2017 | 3.2017 |
| (−0.01, 0.032, 0.262) | 0.7320 | 0.7318 | 3.2057 | 3.2057 |
| (−0.041, 0.059, 0.328) | 0.7301 | 0.7293 | 3.1997 | 3.1996 |
| (0.003, −0.012, 0.4) | 0.7367 | 0.7367 | 3.1967 | 3.1966 |
| (−0.016, −0.009, 0.432) | 0.7358 | 0.7365 | 3.1954 | 3.1953 |
| (−0.01, 0.032, 0.362) | 0.7351 | 0.7351 | 3.1981 | 3.1979 |
| (−0.041, 0.059, 0.428) | 0.7319 | 0.7315 | 3.1939 | 3.1939 |
| (0.003, −0.012, 0.5) | 0.7377 | 0.7373 | 3.1936 | 3.1936 |
| (−0.016, −0.009, −0.468) | 0.7363 | 0.7368 | 3.1937 | 3.1936 |
| (−0.01, 0.032, 0.462) | 0.7368 | 0.7365 | 3.1938 | 3.1938 |
| (−0.041, 0.059, −0.472) | 0.7316 | 0.7317 | 3.1932 | 3.1931 |
| (0.203, −0.012, 0.4) | 0.6837 | 0.6837 | 3.1790 | 3.1791 |
| (0.184, −0.009, 0.432) | 0.6913 | 0.6915 | 3.1808 | 3.1808 |
| (0.19, 0.032, 0.362) | 0.6885 | 0.6884 | 3.1804 | 3.1804 |
| (0.159, 0.059, 0.428) | 0.6987 | 0.6986 | 3.1835 | 3.1835 |
| (0.303, −0.012, 0.3) | 0.6442 | 0.6442 | 3.1756 | 3.1755 |
| (0.284, −0.009, 0.332) | 0.6511 | 0.6507 | 3.1751 | 3.1751 |
| (0.29, 0.032, 0.262) | 0.6479 | 0.6476 | 3.1767 | 3.1766 |
| (0.259, 0.059, 0.328) | 0.6579 | 0.6564 | 3.1759 | 3.1759 |
| (0.303, 0.155, 0.2) | 0.6256 | 0.6260 | 3.1789 | 3.1789 |
| (0.284, 0.158, 0.232) | 0.6307 | 0.6291 | 3.1779 | 3.1780 |
| (0.29, 0.199, 0.162) | 0.6193 | 0.6190 | 3.1814 | 3.1813 |
| (0.259, 0.226, 0.228) | 0.6246 | 0.6232 | 3.1798 | 3.1798 |
| (0.303, 0.155, 0.3) | 0.6247 | 0.6247 | 3.1774 | 3.1774 |
| (0.284, 0.158, 0.332) | 0.6293 | 0.6276 | 3.1778 | 3.1778 |
| (0.29, 0.199, 0.262) | 0.6185 | 0.6178 | 3.1786 | 3.1786 |
| (0.259, 0.226, 0.328) | 0.6223 | 0.6215 | 3.1805 | 3.1803 |
| (0.403, −0.012, 0.3) | 0.6124 | 0.6126 | 3.1782 | 3.1782 |
| (0.384, −0.009, 0.332) | 0.6184 | 0.6185 | 3.1771 | 3.1772 |
| (0.39, 0.032, 0.262) | 0.6157 | 0.6170 | 3.1777 | 3.1778 |
| (0.359, 0.059, 0.328) | 0.6237 | 0.6264 | 3.1767 | 3.1766 |

Over all the bands, weighted by how near each level is to its edge, the root mean square miss is 2.6 meV. The series overshoots the calculated edges by 1 meV at most.

### Valleys and band edges

A valley is a minimum of a band's distance from the gap. Minima with a barrier of under 15 meV between them count as one valley, which is placed at a point of symmetry if it holds one, and its depth is that of its lowest point. These lie within 0.3 eV of their edge. Copies are those that symmetry makes, less any that are joined in that way, and more copies or bands hold more carriers at the same energy.

| Carriers | k | Depth (eV) | Copies | Bands |
| --- | --- | --- | --- | --- |
| holes | (0, 0, 0.5) | 0.000 | 1 | 2 |
| holes | (0.131, 0.5, 0.441) | 0.103 | 2 | 1 |
| holes | (0.345, 0, −0.131) | 0.120 | 2 | 1 |
| holes | (0, 0, 0) | 0.128 | 1 | 1 |
| holes | (0, 0.5, 0.5) | 0.158 | 1 | 1 |
| holes | (0.321, 0.104, −0.226) | 0.158 | 2 | 1 |
| holes | (0, 0, 0.5) | 0.193 | 1 | 1 |
| holes | (0.202, 0, −0.095) | 0.215 | 2 | 1 |
| holes | (0.5, 0, 0) | 0.229 | 1 | 1 |
| holes | (−0.19, −0.146, 0.381) | 0.238 | 4 | 1 |
| electrons | (0.309, 0, 0.345) | 0.000 | 2 | 1 |
| electrons | (0.5, 0, 0.5) | 0.024 | 1 | 1 |

The highest valence band is 0.17 eV wide among the calculated points, and the lowest conduction band 0.04 eV.

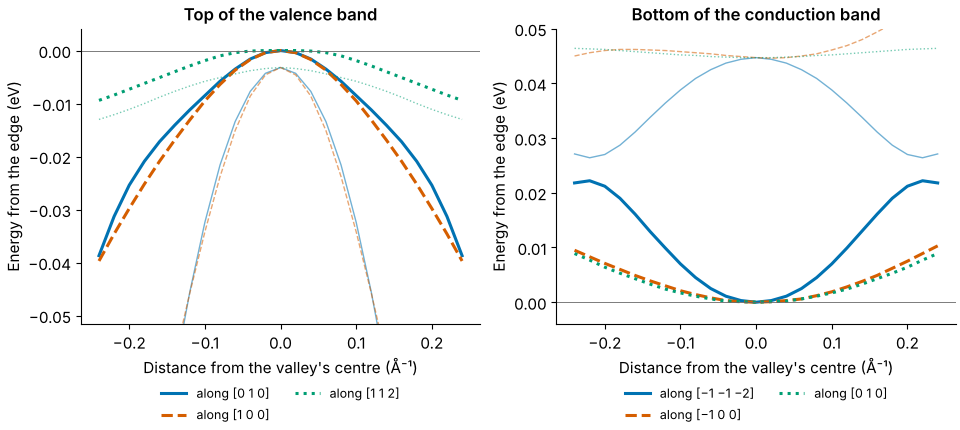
The interpolated bands of Ba2AuF7 (S5) near each edge, in r²SCAN, along the three principal axes of that side's conductivity. Thick lines are the band at the edge, and thin ones any of the next three that come into view. The two panels have their own scales.

The band at the holes' edge, in eV from that edge, through k = (0, 0, 0.5):

| Distance (Å⁻¹) | Along [0 1 0] | Along [1 0 0] | Along [1 1 2] |
| --- | --- | --- | --- |
| −0.24 | −0.0387 | −0.0397 | −0.0094 |
| −0.22 | −0.0313 | −0.0346 | −0.0084 |
| −0.20 | −0.0254 | −0.0298 | −0.0073 |
| −0.18 | −0.0209 | −0.0252 | −0.0062 |
| −0.16 | −0.0172 | −0.0209 | −0.0051 |
| −0.14 | −0.0141 | −0.0169 | −0.0040 |
| −0.12 | −0.0112 | −0.0131 | −0.0029 |
| −0.10 | −0.0085 | −0.0095 | −0.0019 |
| −0.08 | −0.0058 | −0.0064 | −0.0010 |
| −0.06 | −0.0035 | −0.0037 | −0.0004 |
| −0.04 | −0.0016 | −0.0017 | −0.0001 |
| −0.02 | −0.0004 | −0.0004 | 0.0000 |
| 0.00 | 0.0000 | 0.0000 | 0.0000 |
| 0.02 | −0.0004 | −0.0004 | 0.0000 |
| 0.04 | −0.0016 | −0.0017 | −0.0001 |
| 0.06 | −0.0035 | −0.0037 | −0.0004 |
| 0.08 | −0.0058 | −0.0064 | −0.0010 |
| 0.10 | −0.0085 | −0.0095 | −0.0019 |
| 0.12 | −0.0112 | −0.0131 | −0.0029 |
| 0.14 | −0.0141 | −0.0169 | −0.0040 |
| 0.16 | −0.0172 | −0.0209 | −0.0051 |
| 0.18 | −0.0209 | −0.0252 | −0.0062 |
| 0.20 | −0.0254 | −0.0298 | −0.0073 |
| 0.22 | −0.0313 | −0.0346 | −0.0084 |
| 0.24 | −0.0387 | −0.0397 | −0.0094 |

Its rise is its mean move away from the gap at ±0.04 Å⁻¹, and a parabola has m/mₑ = 3.81 eV Å² × k² over that rise. These masses are the fitted series' at this one point, and the next section's average over all the warm carriers. A rise that is smaller than the fit's miss of 2.6 meV gives only a rough one.

| Along | Rise (meV) | Mass (mₑ) |
| --- | --- | --- |
| [0 1 0] | 1.60 | 3.8 |
| [1 0 0] | 1.70 | 3.6 |
| [1 1 2] | 0.10 | flat |

The band at the electrons' edge, in eV from that edge, through k = (0.309, 0, 0.345):

| Distance (Å⁻¹) | Along [−1 −1 −2] | Along [−1 0 0] | Along [0 1 0] |
| --- | --- | --- | --- |
| −0.24 | 0.0218 | 0.0095 | 0.0089 |
| −0.22 | 0.0222 | 0.0083 | 0.0077 |
| −0.20 | 0.0212 | 0.0071 | 0.0064 |
| −0.18 | 0.0190 | 0.0060 | 0.0053 |
| −0.16 | 0.0161 | 0.0049 | 0.0043 |
| −0.14 | 0.0129 | 0.0039 | 0.0033 |
| −0.12 | 0.0099 | 0.0030 | 0.0024 |
| −0.10 | 0.0070 | 0.0021 | 0.0017 |
| −0.08 | 0.0045 | 0.0014 | 0.0011 |
| −0.06 | 0.0025 | 0.0008 | 0.0006 |
| −0.04 | 0.0011 | 0.0003 | 0.0002 |
| −0.02 | 0.0003 | 0.0001 | 0.0001 |
| 0.00 | 0.0000 | 0.0000 | 0.0000 |
| 0.02 | 0.0003 | 0.0001 | 0.0001 |
| 0.04 | 0.0011 | 0.0003 | 0.0002 |
| 0.06 | 0.0025 | 0.0006 | 0.0006 |
| 0.08 | 0.0045 | 0.0012 | 0.0011 |
| 0.10 | 0.0070 | 0.0019 | 0.0017 |
| 0.12 | 0.0099 | 0.0028 | 0.0024 |
| 0.14 | 0.0130 | 0.0038 | 0.0033 |
| 0.16 | 0.0161 | 0.0049 | 0.0043 |
| 0.18 | 0.0190 | 0.0062 | 0.0053 |
| 0.20 | 0.0212 | 0.0075 | 0.0064 |
| 0.22 | 0.0222 | 0.0089 | 0.0077 |
| 0.24 | 0.0218 | 0.0103 | 0.0089 |

Its rises and masses are found in the same way. A rise that is smaller than the fit's miss gives only a rough mass.

| Along | Rise (meV) | Mass (mₑ) |
| --- | --- | --- |
| [−1 −1 −2] | 1.10 | 5.5 |
| [−1 0 0] | 0.30 | 20 |
| [0 1 0] | 0.20 | flat |

### Effective masses

The mass that counts for conduction averages over every valley and band that the carriers occupy. With one time τ between collisions, σ = ne²τ/m, so the calculated σ/τ and n give the tensor 1/m without any knowledge of τ.

For holes at 300 K, BoltzTraP2 returned these densities and conductivities, with σ/τ in 10¹⁶ S/(m s):

| Fermi level into the band (eV) | Holes per cm³ | xx | xy | xz | yy | yz | zz |
| --- | --- | --- | --- | --- | --- | --- | --- |
| −0.280 | 1.31×10¹⁶ | 0.0010 | 0.0000 | −0.0024 | 0.0085 | 0.0000 | 0.0083 |
| −0.260 | 2.85×10¹⁶ | 0.0021 | 0.0000 | −0.0052 | 0.0184 | 0.0000 | 0.0179 |
| −0.240 | 6.19×10¹⁶ | 0.0046 | 0.0000 | −0.0113 | 0.0400 | 0.0000 | 0.0389 |
| −0.220 | 1.34×10¹⁷ | 0.0099 | 0.0000 | −0.0246 | 0.0867 | 0.0000 | 0.0844 |
| −0.200 | 2.91×10¹⁷ | 0.0216 | 0.0000 | −0.0533 | 0.1879 | 0.0000 | 0.1829 |
| −0.180 | 6.31×10¹⁷ | 0.0467 | 0.0000 | −0.1155 | 0.4072 | 0.0000 | 0.3964 |
| −0.160 | 1.37×10¹⁸ | 0.1013 | 0.0000 | −0.2502 | 0.8822 | 0.0000 | 0.8588 |
| −0.140 | 2.96×10¹⁸ | 0.2193 | 0.0000 | −0.5419 | 1.9104 | 0.0000 | 1.8600 |
| −0.120 | 6.41×10¹⁸ | 0.4742 | 0.0000 | −1.1725 | 4.1319 | 0.0001 | 4.0239 |
| −0.100 | 1.38×10¹⁹ | 1.0226 | −0.0001 | −2.5314 | 8.9137 | 0.0001 | 8.6858 |
| −0.080 | 2.97×10¹⁹ | 2.1925 | −0.0001 | −5.4401 | 19.1247 | 0.0003 | 18.6586 |
| −0.060 | 6.33×10¹⁹ | 4.6442 | −0.0003 | −11.5790 | 40.5674 | 0.0006 | 39.6809 |

Between those rows, the 1.0×10¹⁷ holes per cm³ of a net doping of 10¹⁷ have this σ/τ, in the same unit:

```
    0.007409    -0.000001    -0.018305
   -0.000001     0.064543     0.000001
   -0.018305     0.000001     0.062830
```

Dividing by ne²/mₑ = 0.2818, also in that unit, gives 1/m in 1/mₑ:

```
    0.02629     0.00000    -0.06496
    0.00000     0.22904     0.00000
   -0.06496     0.00000     0.22296
```

Its principal masses are 4.1 along [0 1 0], 4.4 along [1 0 0] and over 30 along [1 1 2]. The conductivity mass of grains side by side is their harmonic mean, 6.27 mₑ. The Fermi level lies 0.228 eV from the edge, inside the gap, where one parabolic band of free electrons would hold 3.77×10¹⁵ per cm³. The density-of-states mass is therefore (1.00×10¹⁷/3.77×10¹⁵)^(2/3) = 8.90 mₑ.

With four different tenths of the k-points left out of the fit, though never the two at the edges, the conductivity mass is 6.211, 6.277, 6.265 and 6.276. Its largest change, 0.061 mₑ, is taken as the error from the sampling.

For electrons at 300 K, BoltzTraP2 returned these densities and conductivities, with σ/τ in 10¹⁶ S/(m s):

| Fermi level into the band (eV) | Electrons per cm³ | xx | xy | xz | yy | yz | zz |
| --- | --- | --- | --- | --- | --- | --- | --- |
| −0.330 | 1.21×10¹⁶ | 0.0009 | 0.0000 | 0.0003 | 0.0003 | 0.0000 | 0.0003 |
| −0.310 | 2.61×10¹⁶ | 0.0020 | 0.0000 | 0.0006 | 0.0006 | 0.0000 | 0.0007 |
| −0.290 | 5.66×10¹⁶ | 0.0043 | 0.0000 | 0.0012 | 0.0012 | 0.0000 | 0.0016 |
| −0.270 | 1.23×10¹⁷ | 0.0093 | 0.0000 | 0.0027 | 0.0026 | 0.0000 | 0.0035 |
| −0.250 | 2.66×10¹⁷ | 0.0201 | 0.0000 | 0.0058 | 0.0057 | 0.0000 | 0.0075 |
| −0.230 | 5.77×10¹⁷ | 0.0435 | 0.0000 | 0.0127 | 0.0123 | 0.0000 | 0.0162 |
| −0.210 | 1.25×10¹⁸ | 0.0943 | 0.0000 | 0.0275 | 0.0266 | 0.0000 | 0.0352 |
| −0.190 | 2.71×10¹⁸ | 0.2042 | 0.0000 | 0.0595 | 0.0576 | 0.0000 | 0.0762 |
| −0.170 | 5.87×10¹⁸ | 0.4424 | 0.0000 | 0.1289 | 0.1249 | 0.0000 | 0.1652 |
| −0.150 | 1.27×10¹⁹ | 0.9577 | 0.0000 | 0.2791 | 0.2703 | 0.0000 | 0.3576 |
| −0.130 | 2.75×10¹⁹ | 2.0699 | 0.0000 | 0.6031 | 0.5842 | 0.0000 | 0.7730 |
| −0.110 | 5.95×10¹⁹ | 4.4582 | 0.0000 | 1.2989 | 1.2581 | 0.0000 | 1.6655 |

Between those rows, the 1.0×10¹⁷ electrons per cm³ of a net doping of 10¹⁷ have this σ/τ, in the same unit:

```
    0.007540     0.000000     0.002197
    0.000000     0.002128     0.000000
    0.002197     0.000000     0.002815
```

Dividing by ne²/mₑ = 0.2818, also in that unit, gives 1/m in 1/mₑ:

```
    0.02676     0.00000     0.00780
    0.00000     0.00755     0.00000
    0.00780     0.00000     0.00999
```

Its principal masses are over 30 along [1 1 2], over 30 along [1 0 0] and over 30 along [0 1 0]. The conductivity mass of grains side by side is their harmonic mean, 67.7 mₑ, which says only that the band is flat and its carriers are localised. The Fermi level lies 0.275 eV from the edge, inside the gap, where one parabolic band of free electrons would hold 5.95×10¹⁴ per cm³. The density-of-states mass is therefore (1.00×10¹⁷/5.95×10¹⁴)^(2/3) = 30.4 mₑ.

With four different tenths of the k-points left out of the fit, though never the two at the edges, the conductivity mass is 70.89, 67.42, 68.09 and 68.98. Its largest change, 3.2 mₑ, is taken as the error from the sampling. BoltzTraP2's four fits and sums, for both carriers, took 43 s on 4 CPUs (Intel Xeon @ 2.80GHz).

Hotter carriers reach further from the edge, where a band is no longer a parabola and other valleys begin:

| Carriers | T (K) | Lightest | Middle | Heaviest | Conductivity mass | Density-of-states mass |
| --- | --- | --- | --- | --- | --- | --- |
| holes | 300 | 4.12 | 4.37 | over 30 | 6.27 | 8.90 |
| holes | 600 | 7.00 | 7.92 | over 30 | 11.0 | 10.1 |
| holes | 900 | 10.9 | 12.3 | over 30 | 17.1 | 10.8 |
| electrons | 300 | over 30 | over 30 | over 30 | over 30 | over 30 |
| electrons | 600 | over 30 | over 30 | over 30 | over 30 | 21.3 |
| electrons | 900 | over 30 | over 30 | over 30 | over 30 | 16.0 |

### The undoped crystal

A band holds carriers as N = 2(m kT/2πħ²)^(3/2) levels at its edge would, with m the density-of-states mass above. Heat then excites nᵢ = √(N_c N_v) exp(−E_g/2kT) of each kind. The gap is 2.437 + 3.952 = 6.389 eV, with the correction from the dielectric-dependent hybrid of r²SCAN, and is kept at its value for atoms at rest. Hybrids differ in how much exact exchange they mix in, and so in the gap. In the calculation of this polymorph's optics, HSE06 widens it by 3.987 − 2.440 = 1.547 eV. That would multiply nᵢ at 300 K by exp((3.952 − 1.547) eV/2kT), which is about 1.6×10²⁰, and shows how uncertain nᵢ is.

| T (K) | N_c (per cm³) | N_v (per cm³) | E_g/2kT | nᵢ (per cm³) | Fermi level above the valence top (eV) |
| --- | --- | --- | --- | --- | --- |
| 300 | 4.22×10²¹ | 6.66×10²⁰ | 123.57 | 3.61×10⁻³³ | 3.171 |
| 600 | 6.97×10²¹ | 2.29×10²¹ | 61.79 | 5.86×10⁻⁶ | 3.166 |
| 900 | 8.35×10²¹ | 4.66×10²¹ | 41.19 | 8050 | 3.172 |

### Limits

A mass's error bar is its largest change when a tenth of the k-points is left out of the fit. That covers the sampling alone, and not the functional or the model. Two of the holes' bands meet within 0.1 eV of the edge. The series rounds such a crossing, which can move the mass by more than its error bar. Spin–orbit coupling is left out of S5, though heavy elements make up much of a band edge in the run that relaxed the cell, so that side's mass is uncertain. No Boltzmann mobility is given for holes. The holes' conductivity mass is over 3 electron masses, so they would go only about an atomic spacing between collisions, and band transport doesn't describe them. No Boltzmann mobility is given for electrons. The electrons' conductivity mass is over 3 electron masses, so they would go only about an atomic spacing between collisions, and band transport doesn't describe them. Whether the crystal can be doped is a question for its defects.

## Thermoelectric transport in Ba2AuF7 (S5)

The bands are VASP's, in r²SCAN, with a Hubbard U where the polymorph has one.

The values are those of state S5, which stands for the polymorph. The bands, and any rates of scattering, are those of the calculation of the carriers.

### From the bands alone

The Seebeck coefficient S is the mean entropy that a carrier takes with it, over its charge. It depends on how the time between collisions changes with energy, and not on its size, so with few carriers, all of one kind, the bands nearly settle it. Rigid bands are filled to each doping. Two simple models show how much it hangs on the scattering: one time for all carriers, and a rate in proportion to the density of states, as sound waves give. σ/τ is the conductivity for each second of that one time. A mean S is tr(σS)/tr σ, in which each direction counts by its conductivity, so off-diagonal terms can put it outside the three entries shown. The second model's rate can turn the sign of S, which is that model's doing and no prediction. Where heat excites about as many carriers as the doping gives, electrons and holes cancel in S, which then hangs on the gap and on the ratio of their times.

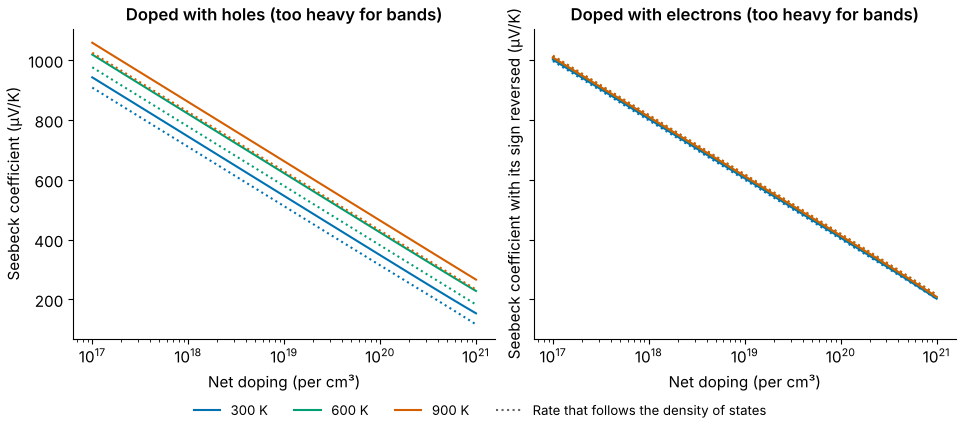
The Seebeck coefficient of Ba2AuF7 (S5) from its bands alone, for grains side by side. Solid lines give every carrier the same time between collisions, and dotted ones a rate of scattering in proportion to the density of states. Where the carriers are too heavy for bands, the values are only formal.

With holes, which are too heavy for band transport, so that these are formal values, BoltzTraP2's sums give the following, with S in μV/K:

| T (K) | Net doping per cm³ | Fermi level into the band (eV) | S xx | S yy | S zz | Mean S | Mean S in the second model | σ/τ (S/(m s)) |
| --- | --- | --- | --- | --- | --- | --- | --- | --- |
| 300 | 10¹⁷ | −0.228 | +884 | +936 | +941 | +943 | +908 | 4.49×10¹⁴ |
| 300 | 3×10¹⁷ | −0.199 | +789 | +842 | +846 | +848 | +814 | 1.35×10¹⁵ |
| 300 | 10¹⁸ | −0.168 | +686 | +738 | +743 | +745 | +710 | 4.49×10¹⁵ |
| 300 | 3×10¹⁸ | −0.140 | +591 | +644 | +648 | +650 | +616 | 1.35×10¹⁶ |
| 300 | 10¹⁹ | −0.108 | +487 | +540 | +544 | +546 | +512 | 4.49×10¹⁶ |
| 300 | 3×10¹⁹ | −0.080 | +393 | +445 | +450 | +452 | +417 | 1.34×10¹⁷ |
| 300 | 10²⁰ | −0.048 | +290 | +342 | +346 | +348 | +314 | 4.45×10¹⁷ |
| 300 | 3×10²⁰ | −0.017 | +198 | +248 | +252 | +254 | +221 | 1.31×10¹⁸ |
| 300 | 10²¹ | +0.024 | +110 | +149 | +151 | +154 | +116 | 4.05×10¹⁸ |
| 600 | 10¹⁷ | −0.519 | +1020 | +1018 | +1019 | +1019 | +976 | 2.56×10¹⁴ |
| 600 | 3×10¹⁷ | −0.462 | +925 | +923 | +924 | +924 | +882 | 7.67×10¹⁴ |
| 600 | 10¹⁸ | −0.400 | +821 | +819 | +820 | +821 | +778 | 2.56×10¹⁵ |
| 600 | 3×10¹⁸ | −0.343 | +727 | +725 | +726 | +726 | +683 | 7.66×10¹⁵ |
| 600 | 10¹⁹ | −0.281 | +623 | +621 | +622 | +622 | +580 | 2.55×10¹⁶ |
| 600 | 3×10¹⁹ | −0.224 | +529 | +526 | +527 | +528 | +485 | 7.64×10¹⁶ |
| 600 | 10²⁰ | −0.161 | +426 | +423 | +424 | +424 | +381 | 2.53×10¹⁷ |
| 600 | 3×10²⁰ | −0.103 | +335 | +329 | +330 | +330 | +286 | 7.45×10¹⁷ |
| 600 | 10²¹ | −0.037 | +242 | +228 | +229 | +228 | +183 | 2.32×10¹⁸ |
| 900 | 10¹⁷ | −0.834 | +1082 | +1060 | +1059 | +1059 | +1025 | 1.65×10¹⁴ |
| 900 | 3×10¹⁷ | −0.748 | +987 | +965 | +965 | +964 | +931 | 4.94×10¹⁴ |
| 900 | 10¹⁸ | −0.655 | +884 | +862 | +861 | +861 | +827 | 1.65×10¹⁵ |
| 900 | 3×10¹⁸ | −0.570 | +789 | +767 | +767 | +766 | +733 | 4.94×10¹⁵ |
| 900 | 10¹⁹ | −0.476 | +686 | +663 | +663 | +662 | +629 | 1.65×10¹⁶ |
| 900 | 3×10¹⁹ | −0.391 | +591 | +569 | +568 | +568 | +534 | 4.93×10¹⁶ |
| 900 | 10²⁰ | −0.297 | +488 | +465 | +465 | +464 | +431 | 1.64×10¹⁷ |
| 900 | 3×10²⁰ | −0.211 | +394 | +371 | +370 | +369 | +336 | 4.85×10¹⁷ |
| 900 | 10²¹ | −0.115 | +294 | +268 | +267 | +266 | +233 | 1.54×10¹⁸ |

With four different tenths of the k-points left out of the fit, the mean S at 300 K and 10¹⁹ holes per cm³ is +545.1, +546.2, +545.9 and +546.2.

With electrons, which are too heavy for band transport, so that these are formal values, BoltzTraP2's sums give the following, with S in μV/K:

| T (K) | Net doping per cm³ | Fermi level into the band (eV) | S xx | S yy | S zz | Mean S | Mean S in the second model | σ/τ (S/(m s)) |
| --- | --- | --- | --- | --- | --- | --- | --- | --- |
| 300 | 10¹⁷ | −0.275 | −1001 | −1001 | −1010 | −1002 | −997 | 4.16×10¹³ |
| 300 | 3×10¹⁷ | −0.247 | −906 | −906 | −915 | −907 | −902 | 1.25×10¹⁴ |
| 300 | 10¹⁸ | −0.216 | −802 | −802 | −811 | −804 | −799 | 4.16×10¹⁴ |
| 300 | 3×10¹⁸ | −0.187 | −708 | −708 | −717 | −709 | −704 | 1.25×10¹⁵ |
| 300 | 10¹⁹ | −0.156 | −604 | −604 | −613 | −605 | −600 | 4.16×10¹⁵ |
| 300 | 3×10¹⁹ | −0.128 | −509 | −509 | −518 | −510 | −506 | 1.24×10¹⁶ |
| 300 | 10²⁰ | −0.096 | −405 | −405 | −414 | −406 | −402 | 4.12×10¹⁶ |
| 300 | 3×10²⁰ | −0.068 | −309 | −309 | −318 | −310 | −307 | 1.21×10¹⁷ |
| 300 | 10²¹ | −0.034 | −201 | −201 | −210 | −202 | −202 | 3.77×10¹⁷ |
| 600 | 10¹⁷ | −0.577 | −1007 | −1008 | −1012 | −1008 | −1014 | 2.11×10¹³ |
| 600 | 3×10¹⁷ | −0.520 | −912 | −913 | −918 | −913 | −919 | 6.34×10¹³ |
| 600 | 10¹⁸ | −0.458 | −809 | −809 | −814 | −810 | −815 | 2.11×10¹⁴ |
| 600 | 3×10¹⁸ | −0.401 | −714 | −715 | −719 | −715 | −721 | 6.34×10¹⁴ |
| 600 | 10¹⁹ | −0.338 | −610 | −611 | −615 | −611 | −617 | 2.11×10¹⁵ |
| 600 | 3×10¹⁹ | −0.282 | −515 | −516 | −521 | −516 | −522 | 6.32×10¹⁵ |
| 600 | 10²⁰ | −0.219 | −411 | −412 | −416 | −412 | −418 | 2.09×10¹⁶ |
| 600 | 3×10²⁰ | −0.161 | −315 | −316 | −320 | −316 | −322 | 6.18×10¹⁶ |
| 600 | 10²¹ | −0.096 | −206 | −207 | −212 | −207 | −215 | 1.93×10¹⁷ |
| 900 | 10¹⁷ | −0.879 | −1008 | −1009 | −1012 | −1009 | −1016 | 1.41×10¹³ |
| 900 | 3×10¹⁷ | −0.794 | −914 | −914 | −917 | −915 | −921 | 4.24×10¹³ |
| 900 | 10¹⁸ | −0.700 | −810 | −811 | −814 | −811 | −817 | 1.41×10¹⁴ |
| 900 | 3×10¹⁸ | −0.615 | −715 | −716 | −719 | −716 | −722 | 4.24×10¹⁴ |
| 900 | 10¹⁹ | −0.522 | −612 | −612 | −615 | −612 | −619 | 1.41×10¹⁵ |
| 900 | 3×10¹⁹ | −0.436 | −517 | −517 | −520 | −517 | −524 | 4.23×10¹⁵ |
| 900 | 10²⁰ | −0.343 | −413 | −413 | −416 | −413 | −420 | 1.40×10¹⁶ |
| 900 | 3×10²⁰ | −0.256 | −316 | −317 | −320 | −317 | −324 | 4.14×10¹⁶ |
| 900 | 10²¹ | −0.158 | −208 | −208 | −211 | −208 | −215 | 1.30×10¹⁷ |

With four different tenths of the k-points left out of the fit, the mean S at 300 K and 10¹⁹ electrons per cm³ is −604.2, −605.0, −605.2 and −605.0.

### Limits

The error bar on a Seebeck coefficient from the bands alone is its largest change when a tenth of the k-points is left out of the fit. That covers the sampling alone, and not the functional or the model. Two of the holes' bands meet within 0.1 eV of the edge. The series rounds such a crossing, which can move the mass by more than its error bar. Spin–orbit coupling is left out of S5, though heavy elements make up much of a band edge in the run that relaxed the cell, so that side's mass is uncertain. No power factor is given for holes. The holes' conductivity mass is over 3 electron masses, so they would go only about an atomic spacing between collisions, and band transport doesn't describe them. No power factor is given for electrons. The electrons' conductivity mass is over 3 electron masses, so they would go only about an atomic spacing between collisions, and band transport doesn't describe them. The holes are so heavy that they may hop, and the Seebeck coefficient of a band then doesn't apply. The electrons are so heavy that they may hop, and the Seebeck coefficient of a band then doesn't apply. The bands are taken as rigid, and as they are at 0 K. Whether the crystal can be doped so far, or survives these temperatures, isn't decided here.
